# Simulated properties of Ta5Sb4As5Se8N18, polymorph S6

The nominal charges in Ta5Sb4As5Se8N18 are Ta +5, Sb +5, As +5, Se -2 and N -3. A structure search gave the polymorphs and their orderings their names. “The learned potential” is the interatomic potential of that search. These logs supplement a report on the compound, whose other calculations supply the inputs that aren't derived here.

S6, an ordered state, as partly relaxed in r²SCAN+rVV10 with no U, in fractional coordinates:
P1; a 3.574, b 11.614, c 21.550, α 96.1, β 93.7, γ 98.8
Ta 0.138 0.954 0.812
Ta 0.483 0.633 0.827
Ta 0.857 0.444 0.746
Ta 0.327 0.306 0.844
Ta 0.706 0.137 0.751
Sb 0.298 0.999 0.159
Sb 0.208 0.219 0.652
Sb 0.969 0.407 0.076
Sb 0.644 0.662 0.203
As 0.712 0.948 0.003
As 0.296 0.082 0.048
As 0.044 0.605 0.017
As 0.058 0.497 0.194
As 0.711 0.026 0.902
Se 0.327 0.456 0.653
Se 0.889 0.146 0.204
Se 0.460 0.509 0.927
Se 0.107 0.988 0.691
Se 0.085 0.783 0.894
Se 0.827 0.238 0.931
Se 0.544 0.806 0.759
Se 0.629 0.720 0.089
N 0.469 0.007 0.355
N 0.975 0.704 0.613
N 0.550 0.508 0.477
N 0.808 0.305 0.799
N 0.519 0.312 0.331
N 0.294 0.943 0.319
N 0.953 0.607 0.784
N 0.176 0.165 0.471
N 0.380 0.453 0.792
N 0.051 0.227 0.444
N 0.669 0.918 0.492
N 0.186 0.668 0.358
N 0.093 0.698 0.404
N 0.600 0.958 0.537
N 0.585 0.408 0.331
N 0.681 0.447 0.504
N 0.099 0.717 0.569
N 0.227 0.135 0.809
Ta has 5 to 7 Se/N at 1.95–2.80 Å; Sb has 1 to 5 Se at 2.57–3.99 Å (uncounted ones from 3.58, among them N); As has 0 to 4 Se at 2.43–2.77 Å; N–N contacts of 1.10 Å; As–As contacts of 2.45–2.48 Å.
By those neighbours, the Ta polyhedra share corners and edges with one another and form sheets; the Sb polyhedra share corners and edges with one another and form isolated groups and chains; the As polyhedra share edges with one another and form isolated groups and chains. All the bonds between cations and anions together form isolated groups, chains and sheets.

A calculation below may use another cell or other axes, or relax the structure again.

## Charges and bonding of Ta5Sb4As5Se8N18 in polymorph S6

It is one ordered structure, in space group P1.

Bader's analysis divides space at the surfaces across which the electron density has no gradient, so that each nucleus has a basin. The basins were found in the density of all electrons, rebuilt from the projector-augmented waves, with the weights of Yu and Trinkle in critic2. The smooth valence density was then added up in them, since a grid can't resolve the cusps at the nuclei.

The cell has 40 atoms, and these vectors in Å, which fix the axes x, y and z and all fractional coordinates: a₁ = (3.5737, -0.0004, 0.0009); a₂ = (-1.7748, 11.4777, -0.0184); a₃ = (-1.4106, -2.5027, 21.3582). The density is that of r²SCAN+rVV10 in VASP at 600 eV, on a 9×3×2 mesh of k-points, and is tabulated on a grid of 54×180×320 points.

```
       N       E                     dE             d eps       ncg     rms          rms(c)
DAV:   1    -0.715566444452E+03   -0.71557E+03   -0.12160E+01 20576   0.179E+01    0.787E+01
DAV:   2    -0.715495779618E+03    0.70665E-01   -0.91557E-01 21912   0.939E+00    0.522E+01
DAV:   3    -0.716077988348E+03   -0.58221E+00   -0.47472E+00 22024   0.105E+01    0.511E+00
DAV:   4    -0.715513667041E+03    0.56432E+00   -0.48261E-01 21768   0.600E+00    0.149E+00
DAV:   5    -0.715468606600E+03    0.45060E-01   -0.22145E-01 22528   0.338E+00    0.517E-01
DAV:   6    -0.715475276766E+03   -0.66702E-02   -0.71967E-02 20968   0.118E+00    0.922E-01
DAV:   7    -0.715474959830E+03    0.31694E-03   -0.13707E-02 22064   0.718E-01    0.191E-01
DAV:   8    -0.715475021754E+03   -0.61923E-04   -0.50748E-03 21320   0.530E-01    0.206E-01
DAV:   9    -0.715475016237E+03    0.55165E-05   -0.18854E-03 19064   0.204E-01    0.432E-02
DAV:  10    -0.715475116487E+03   -0.10025E-03   -0.94841E-04 18512   0.122E-01    0.329E-02
DAV:  11    -0.715475113513E+03    0.29740E-05   -0.21956E-04 12872   0.795E-02    0.202E-02
DAV:  12    -0.715475114591E+03   -0.10776E-05   -0.69253E-05 11120   0.678E-02
   1 F= -.71547511E+03 E0= -.71546211E+03  d E =-.260128E-01
```

This is critic2's table, with the atoms in order of atomic number. Volumes are in bohr³, each of 0.14818 Å³. The last column has the valence electrons in each basin, and the columns cp, ncp and mult, which label the sites, aren't used. Nor are Pop and Lap, the sums of the whole density and its Laplacian, which the cusps spoil.

```
* Integrated atomic properties
# Integrable properties 1 to 4
# Id   cp   ncp   Name  Z   mult     Volume            Pop             Lap          electrons
  1    1    1      N    7   --   1.39679999E+02  6.97958303E+00  8.74473494E-02  4.99592003E+00
  2    2    2      N    7   --   1.19814213E+02  6.99372499E+00 -4.42737025E-02  5.00856531E+00
  3    3    3      N    7   --   1.33663062E+02  6.92844555E+00 -3.29964960E-03  4.95408746E+00
  4    4    4      N    7   --   7.32215647E+01  8.57383996E+00 -5.20222059E-02  6.57094668E+00
  5    5    5      N    7   --   1.33350918E+02  7.03791448E+00  6.08008330E-02  4.99627564E+00
  6    6    6      N    7   --   1.39873620E+02  7.03270511E+00  1.91474431E+00  5.02461872E+00
  7    7    7      N    7   --   8.94862949E+01  8.41939309E+00  6.31709950E-02  6.41327857E+00
  8    8    8      N    7   --   1.33057630E+02  6.97677854E+00 -4.71968193E-02  5.00181813E+00
  9    9    9      N    7   --   7.21145757E+01  8.50509658E+00  1.41845639E+00  6.52153429E+00
  10   10   10     N    7   --   1.30094029E+02  7.02698053E+00 -3.64421620E-02  5.00802741E+00
  11   11   11     N    7   --   1.40324347E+02  6.97388996E+00 -1.02397346E-01  4.98121082E+00
  12   12   12     N    7   --   1.33764406E+02  7.02979154E+00 -5.59182998E-02  5.03577638E+00
  13   13   13     N    7   --   1.40884695E+02  6.96978024E+00 -6.20789592E-02  4.97491158E+00
  14   14   14     N    7   --   1.28928023E+02  7.01881394E+00 -1.27535897E-01  5.03102889E+00
  15   15   15     N    7   --   1.35782468E+02  7.01349807E+00  1.89092434E-02  5.02725731E+00
  16   16   16     N    7   --   1.28072968E+02  6.95488047E+00  8.02264694E-02  4.96275671E+00
  17   17   17     N    7   --   1.34504828E+02  7.03731913E+00  6.50456246E-02  5.01569339E+00
  18   18   18     N    7   --   7.51462964E+01  8.58449180E+00 -9.91381133E-01  6.55306389E+00
  19   19   19     As   33  --   1.54233222E+02  3.15767034E+01 -8.25789759E-02  1.48889416E+01
  20   20   20     As   33  --   1.78652187E+02  3.23736487E+01  7.76242241E-03  1.51247647E+01
  21   21   21     As   33  --   1.39506733E+02  3.12575202E+01  7.35492881E-02  1.46557941E+01
  22   22   22     As   33  --   2.11679629E+02  3.24775456E+01  3.74474577E-02  1.53885032E+01
  23   23   23     As   33  --   1.36392652E+02  3.19976788E+01  2.26438577E-01  1.51916885E+01
  24   24   24     Se   34  --   2.29525605E+02  3.42464639E+01 -1.53804526E-01  6.80986448E+00
  25   25   25     Se   34  --   2.57787601E+02  3.41870714E+01 -4.49113738E-01  6.57819652E+00
  26   26   26     Se   34  --   1.82774023E+02  3.37106835E+01 -1.41445005E-01  6.77097847E+00
  27   27   27     Se   34  --   1.93392822E+02  3.87556869E+01 -1.82641305E+00  6.76535654E+00
  28   28   28     Se   34  --   1.78571349E+02  3.38614124E+01  1.87302914E-01  6.82379405E+00
  29   29   29     Se   34  --   1.80928599E+02  3.42150892E+01  3.03966645E-02  6.62050824E+00
  30   30   30     Se   34  --   1.79196994E+02  3.49841205E+01 -6.08008625E-01  6.73260805E+00
  31   31   31     Se   34  --   1.87632309E+02  3.30620350E+01 -2.75181662E-01  6.49808706E+00
  32   32   32     Sb   51  --   1.99146661E+02  5.84131692E+01 -2.72045057E+00  1.42739441E+01
  33   33   33     Sb   51  --   2.41673306E+02  4.90893616E+01  1.11567287E+00  1.49840817E+01
  34   34   34     Sb   51  --   2.31219087E+02  4.90878382E+01  3.99331032E-01  1.46525160E+01
  35   35   35     Sb   51  --   2.28553933E+02  5.02530361E+01  1.10974596E+00  1.44473906E+01
  36   36   36     Ta   73  --   9.13105326E+01  6.92215618E+01  9.75070923E-01  1.13427349E+01
  37   37   37     Ta   73  --   8.01281946E+01  7.01455578E+01 -8.21936020E-02  1.07444090E+01
  38   38   38     Ta   73  --   7.73605150E+01  6.87049216E+01  2.16225403E-01  1.06377339E+01
  39   39   39     Ta   73  --   7.52805467E+01  7.05631462E+01 -5.08017529E-01  1.06387846E+01
  40   40   40     Ta   73  --   9.28300596E+01  6.96831711E+01  2.78719111E-01  1.12588994E+01
  41    --   --    ??   --  --   1.34489837E+00  9.34618007E-02  3.28961295E-03  9.36479022E-02
------------------------------------------------------------------------------------------------
  Sum                            5.91088540E+03  1.12401781E+03 -1.87207888E-12  3.37999999E+02
```

critic2 took 14.2 s, reading the grids included, with 16 threads (Intel(R) Xeon(R) Processor).

The basins hold 338.000 of the cell's 338 valence electrons, and fill 875.90 of its 875.90 Å³. An atom's charge is the valence count that the calculation gives it, less the electrons N in its basin. Its radius is that of a sphere of the basin's volume.

| Site | Atoms | Fractional position | Valence | N | Charge (e) | Volume (Å³) | Radius (Å) |
| --- | --- | --- | --- | --- | --- | --- | --- |
| Ta1 | 1 | 0.138 0.954 0.812 | 13 | 11.343 | +1.657 | 13.53 | 1.48 |
| Ta2 | 1 | 0.483 0.633 0.827 | 13 | 10.744 | +2.256 | 11.87 | 1.42 |
| Ta3 | 1 | 0.857 0.444 0.746 | 13 | 10.638 | +2.362 | 11.46 | 1.40 |
| Ta4 | 1 | 0.327 0.306 0.844 | 13 | 10.639 | +2.361 | 11.16 | 1.39 |
| Ta5 | 1 | 0.706 0.137 0.751 | 13 | 11.259 | +1.741 | 13.76 | 1.49 |
| Sb1 | 1 | 0.298 0.999 0.159 | 15 | 14.274 | +0.726 | 29.51 | 1.92 |
| Sb2 | 1 | 0.208 0.219 0.652 | 15 | 14.984 | +0.016 | 35.81 | 2.04 |
| Sb3 | 1 | 0.969 0.407 0.076 | 15 | 14.652 | +0.348 | 34.26 | 2.01 |
| Sb4 | 1 | 0.644 0.662 0.203 | 15 | 14.447 | +0.553 | 33.87 | 2.01 |
| As1 | 1 | 0.712 0.948 0.003 | 15 | 14.889 | +0.111 | 22.85 | 1.76 |
| As2 | 1 | 0.296 0.082 0.048 | 15 | 15.125 | -0.125 | 26.47 | 1.85 |
| As3 | 1 | 0.044 0.605 0.017 | 15 | 14.656 | +0.344 | 20.67 | 1.70 |
| As4 | 1 | 0.058 0.497 0.194 | 15 | 15.389 | -0.389 | 31.37 | 1.96 |
| As5 | 1 | 0.711 0.026 0.902 | 15 | 15.192 | -0.192 | 20.21 | 1.69 |
| Se1 | 1 | 0.327 0.456 0.653 | 6 | 6.810 | -0.810 | 34.01 | 2.01 |
| Se2 | 1 | 0.889 0.146 0.204 | 6 | 6.578 | -0.578 | 38.20 | 2.09 |
| Se3 | 1 | 0.460 0.509 0.927 | 6 | 6.771 | -0.771 | 27.08 | 1.86 |
| Se4 | 1 | 0.107 0.988 0.691 | 6 | 6.765 | -0.765 | 28.66 | 1.90 |
| Se5 | 1 | 0.085 0.783 0.894 | 6 | 6.824 | -0.824 | 26.46 | 1.85 |
| Se6 | 1 | 0.827 0.238 0.931 | 6 | 6.620 | -0.620 | 26.81 | 1.86 |
| Se7 | 1 | 0.544 0.806 0.759 | 6 | 6.733 | -0.733 | 26.55 | 1.85 |
| Se8 | 1 | 0.629 0.720 0.089 | 6 | 6.498 | -0.498 | 27.80 | 1.88 |
| N1 | 1 | 0.469 0.007 0.355 | 5 | 4.996 | +0.004 | 20.70 | 1.70 |
| N2 | 1 | 0.975 0.705 0.613 | 5 | 5.009 | -0.009 | 17.75 | 1.62 |
| N3 | 1 | 0.550 0.508 0.477 | 5 | 4.954 | +0.046 | 19.81 | 1.68 |
| N4 | 1 | 0.808 0.305 0.799 | 5 | 6.571 | -1.571 | 10.85 | 1.37 |
| N5 | 1 | 0.519 0.312 0.331 | 5 | 4.996 | +0.004 | 19.76 | 1.68 |
| N6 | 1 | 0.294 0.943 0.320 | 5 | 5.025 | -0.025 | 20.73 | 1.70 |
| N7 | 1 | 0.953 0.607 0.784 | 5 | 6.413 | -1.413 | 13.26 | 1.47 |
| N8 | 1 | 0.176 0.165 0.471 | 5 | 5.002 | -0.002 | 19.72 | 1.68 |
| N9 | 1 | 0.380 0.453 0.792 | 5 | 6.521 | -1.521 | 10.69 | 1.37 |
| N10 | 1 | 0.051 0.227 0.444 | 5 | 5.008 | -0.008 | 19.28 | 1.66 |
| N11 | 1 | 0.669 0.918 0.492 | 5 | 4.981 | +0.019 | 20.79 | 1.71 |
| N12 | 1 | 0.186 0.668 0.358 | 5 | 5.036 | -0.036 | 19.82 | 1.68 |
| N13 | 1 | 0.093 0.698 0.404 | 5 | 4.975 | +0.025 | 20.88 | 1.71 |
| N14 | 1 | 0.600 0.958 0.537 | 5 | 5.031 | -0.031 | 19.11 | 1.66 |
| N15 | 1 | 0.585 0.408 0.331 | 5 | 5.027 | -0.027 | 20.12 | 1.69 |
| N16 | 1 | 0.681 0.447 0.504 | 5 | 4.963 | +0.037 | 18.98 | 1.65 |
| N17 | 1 | 0.099 0.717 0.569 | 5 | 5.016 | -0.016 | 19.93 | 1.68 |
| N18 | 1 | 0.227 0.135 0.809 | 5 | 6.553 | -1.553 | 11.14 | 1.39 |

The density also has 1 maxima away from the nuclei, whose 0.09 electrons a cell belong to no atom here. The largest holds 0.09.

For an error bar the charges were found again in r²SCAN with lighter settings: 500 eV, a 7×2×1 mesh, a grid of 48×144×256 points and no rVV10.

```
* Integrated atomic properties
# Integrable properties 1 to 4
# Id   cp   ncp   Name  Z   mult     Volume            Pop             Lap          electrons
  1    1    1      N    7   --   1.39240077E+02  7.01166579E+00 -2.29563260E-01  4.98557785E+00
  2    2    2      N    7   --   1.19372219E+02  6.97428756E+00  9.84574700E-02  4.98191154E+00
  3    3    3      N    7   --   1.34475162E+02  7.05064537E+00  2.44784451E-01  5.01225397E+00
  4    4    4      N    7   --   7.31632760E+01  8.56790316E+00 -3.55787992E+00  6.56810096E+00
  5    5    5      N    7   --   1.33427343E+02  7.05750285E+00 -1.09276346E-02  4.99969087E+00
  6    6    6      N    7   --   1.40266192E+02  7.08338388E+00  4.78947886E-01  5.03387366E+00
  7    7    7      N    7   --   8.95289490E+01  8.38904793E+00 -1.91218790E-01  6.41219588E+00
  8    8    8      N    7   --   1.32470457E+02  6.92051599E+00  4.62050817E-01  4.97651060E+00
  9    9    9      N    7   --   7.19408864E+01  8.57992558E+00  2.10091952E+00  6.51784705E+00
  10   10   10     N    7   --   1.30853526E+02  7.00058761E+00  1.03323620E-02  5.03325958E+00
  11   11   11     N    7   --   1.40374631E+02  7.12043090E+00 -5.52320412E-02  4.98482874E+00
  12   12   12     N    7   --   1.33528458E+02  7.03394970E+00 -3.21020847E-01  5.03249047E+00
  13   13   13     N    7   --   1.40758975E+02  6.91242494E+00 -7.24328592E-02  4.97732023E+00
  14   14   14     N    7   --   1.28937889E+02  7.01526935E+00  1.04558151E-01  5.02715336E+00
  15   15   15     N    7   --   1.35515397E+02  7.04294440E+00 -3.40616186E-01  5.02287638E+00
  16   16   16     N    7   --   1.28668994E+02  6.98665767E+00 -1.37541951E+00  4.99797757E+00
  17   17   17     N    7   --   1.34837529E+02  7.00442594E+00  5.27528213E-02  5.04179024E+00
  18   18   18     N    7   --   7.48835340E+01  8.57120561E+00  8.96978245E-03  6.54946093E+00
  19   19   19     As   33  --   1.54267763E+02  3.15264739E+01 -1.72032118E-01  1.48900279E+01
  20   20   20     As   33  --   1.78555029E+02  3.22159529E+01 -1.55754272E-01  1.51209494E+01
  21   21   21     As   33  --   1.39271636E+02  3.16149957E+01  1.19129843E-01  1.46513154E+01
  22   22   22     As   33  --   2.11521089E+02  3.21163437E+01 -5.45433850E-01  1.53843928E+01
  23   23   23     As   33  --   1.36360350E+02  3.77500512E+01 -5.82387819E-01  1.51914114E+01
  24   24   24     Se   34  --   2.29345088E+02  3.39287734E+01  2.14101551E+00  6.80756146E+00
  25   25   25     Se   34  --   2.57954627E+02  3.36210374E+01  6.12351727E-01  6.57881894E+00
  26   26   26     Se   34  --   1.82815512E+02  3.35398697E+01  4.17430535E-02  6.77266407E+00
  27   27   27     Se   34  --   1.92977365E+02  3.41778163E+01 -1.28374654E+00  6.75938579E+00
  28   28   28     Se   34  --   1.78165281E+02  3.66869549E+01 -5.56324706E-01  6.81548879E+00
  29   29   29     Se   34  --   1.80640445E+02  3.32240308E+01 -2.56798086E-01  6.61476444E+00
  30   30   30     Se   34  --   1.78980821E+02  3.37478191E+01 -2.06978908E-01  6.72723038E+00
  31   31   31     Se   34  --   1.87687498E+02  3.32450444E+01 -5.66700702E-01  6.49985296E+00
  32   32   32     Sb   51  --   1.99137771E+02  4.89718379E+01 -2.79174492E-01  1.42756997E+01
  33   33   33     Sb   51  --   2.41319237E+02  4.97083042E+01 -2.14202495E-01  1.49818246E+01
  34   34   34     Sb   51  --   2.31648712E+02  4.74526719E+01  3.40430202E-01  1.46621905E+01
  35   35   35     Sb   51  --   2.28850046E+02  4.98318932E+01  9.00366035E-01  1.44518181E+01
  36   36   36     Ta   73  --   9.13891445E+01  6.58678041E+01  1.38184388E+00  1.13384312E+01
  37   37   37     Ta   73  --   8.05321610E+01  6.80401921E+01 -9.34179954E-01  1.07521429E+01
  38   38   38     Ta   73  --   7.78900928E+01  9.72051807E+01  1.63465515E+00  1.06447198E+01
  39   39   39     Ta   73  --   7.55313143E+01  7.45265787E+01  8.40663877E-01  1.06449171E+01
  40   40   40     Ta   73  --   9.38009192E+01  7.25668671E+01  3.34052451E-01  1.12792732E+01
------------------------------------------------------------------------------------------------
  Sum                            5.91088540E+03  1.14388927E+03  1.04560804E-12  3.38000001E+02
```

critic2 took 6.2 s, reading the grids included, with 16 threads (AMD EPYC).

The error bar is the size of the change in each element's mean. It covers the settings, but neither the functional nor the choice of how to divide space.

| Element | First run (e) | Lighter settings (e) | ± |
| --- | --- | --- | --- |
| Ta | +2.075 | +2.068 | 0.007 |
| Sb | +0.411 | +0.407 | 0.003 |
| As | -0.050 | -0.048 | 0.002 |
| Se | -0.700 | -0.697 | 0.003 |
| N | -0.338 | -0.342 | 0.004 |

Hirshfeld's rule divides space otherwise. It shares the density at each point among the atoms in proportion to their free, neutral densities, and usually gives smaller charges. Here it was applied to the smooth valence density of the first run.

```
* Integrated atomic properties
# Integrable properties 1 to 4
# Id   cp   ncp   Name  Z   mult     Volume            Pop             Lap          electrons
  1    1    1      N    7   --   1.39702682E+02  6.97685696E+00 -1.39946473E-02  4.99317268E+00
  2    2    2      N    7   --   1.18170754E+02  6.98198915E+00 -9.60798296E-02  4.99662255E+00
  3    3    3      N    7   --   1.32790623E+02  6.97712440E+00 -1.47157081E-02  5.00287039E+00
  4    4    4      N    7   --   4.54530256E+01  7.35256065E+00 -1.78347540E+00  5.32880507E+00
  5    5    5      N    7   --   1.32970339E+02  7.04329792E+00 -4.28334177E-02  5.00162246E+00
  6    6    6      N    7   --   1.35979243E+02  7.01521062E+00 -1.03778510E-01  5.00711167E+00
  7    7    7      N    7   --   5.57439958E+01  7.34843223E+00 -1.59091130E+00  5.32153388E+00
  8    8    8      N    7   --   1.31151453E+02  6.97586110E+00 -3.37718655E-02  5.00091928E+00
  9    9    9      N    7   --   4.60536858E+01  7.33191661E+00 -1.79987132E+00  5.32940319E+00
  10   10   10     N    7   --   1.30123824E+02  7.02053455E+00 -1.07054956E-02  5.00157524E+00
  11   11   11     N    7   --   1.39430826E+02  6.99574178E+00 -3.07004016E-03  5.00310959E+00
  12   12   12     N    7   --   1.30192168E+02  6.99689281E+00 -1.01758643E-01  5.00288890E+00
  13   13   13     N    7   --   1.41937065E+02  6.98474871E+00  1.48790487E-02  4.98989651E+00
  14   14   14     N    7   --   1.27213883E+02  6.98698126E+00 -6.16067129E-02  4.99910061E+00
  15   15   15     N    7   --   1.31652109E+02  6.99081020E+00 -6.95770604E-02  5.00460067E+00
  16   16   16     N    7   --   1.27615040E+02  6.99274979E+00 -3.62577156E-02  5.00063797E+00
  17   17   17     N    7   --   1.31566161E+02  7.02926550E+00 -3.47036817E-02  5.00759629E+00
  18   18   18     N    7   --   4.79512444E+01  7.35960394E+00 -1.84059901E+00  5.31173413E+00
  19   19   19     As   33  --   1.59719324E+02  3.16654283E+01  1.22702036E-01  1.49722958E+01
  20   20   20     As   33  --   1.75445397E+02  3.22854540E+01 -5.16136494E-02  1.50239218E+01
  21   21   21     As   33  --   1.53309304E+02  3.15089199E+01  3.96414248E-01  1.48591049E+01
  22   22   22     As   33  --   2.00498974E+02  3.21844022E+01 -1.90513406E-01  1.50568554E+01
  23   23   23     As   33  --   1.29918598E+02  3.17711171E+01 -2.31365005E-02  1.49134066E+01
  24   24   24     Se   34  --   1.96220951E+02  3.35683691E+01 -6.66902391E-01  6.15168392E+00
  25   25   25     Se   34  --   2.26340312E+02  3.37425034E+01 -4.91271733E-01  6.15101723E+00
  26   26   26     Se   34  --   1.50989323E+02  3.30685292E+01 -7.99188392E-01  6.15712645E+00
  27   27   27     Se   34  --   1.70892328E+02  3.80670280E+01 -6.79272257E-01  6.10118457E+00
  28   28   28     Se   34  --   1.49215630E+02  3.31745928E+01 -8.26590300E-01  6.16078457E+00
  29   29   29     Se   34  --   1.56800148E+02  3.36570420E+01 -6.88275350E-01  6.09747253E+00
  30   30   30     Se   34  --   1.55840975E+02  3.43272077E+01 -6.23741034E-01  6.10062535E+00
  31   31   31     Se   34  --   1.66332208E+02  3.26447650E+01 -6.07229065E-01  6.11394402E+00
  32   32   32     Sb   51  --   2.33974286E+02  5.89670728E+01  7.01340433E-01  1.48223386E+01
  33   33   33     Sb   51  --   2.44547022E+02  4.90377016E+01  2.66467332E-01  1.49211906E+01
  34   34   34     Sb   51  --   2.47103801E+02  4.93522565E+01  3.67898363E-01  1.49363794E+01
  35   35   35     Sb   51  --   2.55710241E+02  5.06735114E+01  5.62269510E-01  1.48868547E+01
  36   36   36     Ta   73  --   1.37924655E+02  7.07193938E+01  1.58273687E+00  1.28439137E+01
  37   37   37     Ta   73  --   1.44331852E+02  7.19883672E+01  2.41365791E+00  1.25770341E+01
  38   38   38     Ta   73  --   1.41972993E+02  7.06100775E+01  2.48512556E+00  1.25522961E+01
  39   39   39     Ta   73  --   1.32981065E+02  7.24804293E+01  2.56666985E+00  1.25593195E+01
  40   40   40     Ta   73  --   1.35117888E+02  7.11630650E+01  1.80528327E+00  1.27380479E+01
------------------------------------------------------------------------------------------------
  Sum                            5.91088540E+03  1.12401781E+03  9.10676423E-10  3.37999999E+02
```

critic2 took 18.5 s, reading the grids included, with 16 threads (Intel(R) Xeon(R) Processor).

| Element | Valence | Mean N | Hirshfeld charge (e) | Bader charge (e) |
| --- | --- | --- | --- | --- |
| Ta | 13 | 12.654 | +0.346 | +2.075 |
| Sb | 15 | 14.892 | +0.108 | +0.411 |
| As | 15 | 14.965 | +0.035 | -0.050 |
| Se | 6 | 6.129 | -0.129 | -0.700 |
| N | 5 | 5.072 | -0.072 | -0.338 |

The nominal charges are oxidation states that were assumed with the composition, and not calculated, so they need not be this structure's. Against them the mean Bader charges are Ta +2.08 for +5 (42%), Sb +0.41 for +5 (8%), As -0.05 for +5 (the opposite sign), Se -0.70 for -2 (35%) and N -0.34 for -3 (11%).

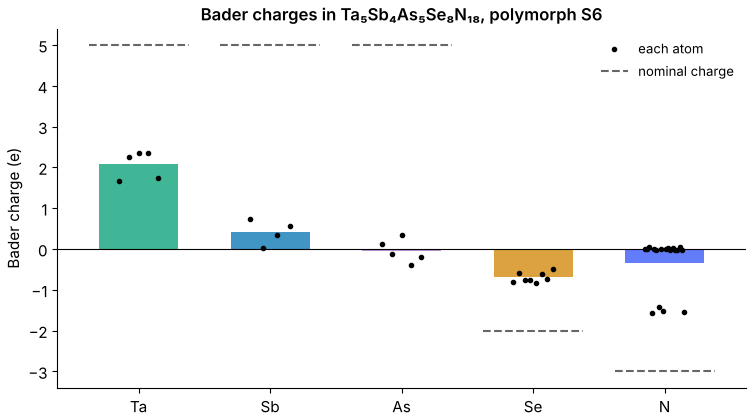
The Bader charge of each atom (dots) and each element's mean (bars), with the assumed nominal charges (dashed).

Neighbours are pairs with no third atom in the sphere that they span, and within 1.2 times either atom's nearest distance, with each distance scaled by the two covalent radii. A contact with under a fifth of the density of the densest one between the same elements is left out, as is one whose line dips twice. Along each pair's straight line the density of all electrons was interpolated, and its least value found. That lies close to the bond critical point of an unbent bond. It is low where closed shells touch, and higher where electrons are shared. Its place divides the distance into two radii.

| Pair | Distance (Å) | In the cell | Least density (e/Å³) | First radius (Å) | Second radius (Å) |
| --- | --- | --- | --- | --- | --- |
| N10–N8 | 1.097 | 1 | 4.815 | 0.55 | 0.55 |
| N1–N6 | 1.098 | 1 | 4.810 | 0.55 | 0.55 |
| N11–N14 | 1.098 | 1 | 4.811 | 0.55 | 0.55 |
| N12–N13 | 1.098 | 1 | 4.811 | 0.55 | 0.55 |
| N15–N5 | 1.098 | 1 | 4.806 | 0.55 | 0.55 |
| N16–N3 | 1.098 | 1 | 4.812 | 0.55 | 0.55 |
| N17–N2 | 1.098 | 1 | 4.807 | 0.55 | 0.55 |
| Ta3–N7 | 1.952 | 1 | 1.104 | 1.03 | 0.92 |
| Ta2–N7 | 2.016 | 1 | 0.928 | 1.07 | 0.95 |
| Ta2–N7 | 2.017 | 1 | 0.926 | 1.07 | 0.95 |
| Ta4–N18 | 2.021 | 1 | 0.921 | 1.07 | 0.95 |
| Ta4–N4 | 2.036 | 2 | 0.894 | 1.08 | 0.96 |
| Ta3–N9 | 2.044 | 1 | 0.892 | 1.08 | 0.96 |
| Ta3–N9 | 2.045 | 1 | 0.891 | 1.08 | 0.96 |
| Ta3–N4 | 2.060 | 1 | 0.863 | 1.09 | 0.97 |
| Ta1–N18 | 2.076 | 1 | 0.787 | 1.08 | 1.00 |
| Ta5–N4 | 2.076 | 1 | 0.798 | 1.10 | 0.98 |
| Ta2–N9 | 2.118 | 1 | 0.742 | 1.10 | 1.02 |
| Ta4–N9 | 2.125 | 1 | 0.737 | 1.10 | 1.02 |
| Ta5–N18 | 2.184 | 1 | 0.639 | 1.14 | 1.05 |
| Ta5–N18 | 2.185 | 1 | 0.638 | 1.14 | 1.05 |
| As1–As5 | 2.445 | 1 | 0.571 | 1.20 | 1.25 |
| As1–As2 | 2.478 | 1 | 0.541 | 1.24 | 1.24 |
| As1–As2 | 2.479 | 1 | 0.541 | 1.24 | 1.24 |
| Sb4–As4 | 2.592 | 1 | 0.506 | 1.30 | 1.30 |
| Sb4–As4 | 2.594 | 1 | 0.504 | 1.30 | 1.30 |
| Sb3–As4 | 2.635 | 1 | 0.466 | 1.29 | 1.34 |
| Sb1–As2 | 2.675 | 1 | 0.461 | 1.34 | 1.34 |
| Sb3–As3 | 2.723 | 1 | 0.429 | 1.33 | 1.39 |
| Sb1–Se2 | 2.568 | 2 | 0.517 | 1.23 | 1.34 |
| Sb4–Se8 | 2.627 | 1 | 0.464 | 1.26 | 1.37 |
| Sb2–Se1 | 2.724 | 1 | 0.376 | 1.31 | 1.42 |
| Sb2–Se4 | 2.868 | 1 | 0.280 | 1.38 | 1.49 |
| As5–Se6 | 2.430 | 1 | 0.582 | 1.17 | 1.26 |
| As3–Se8 | 2.610 | 1 | 0.419 | 1.23 | 1.38 |
| As3–Se8 | 2.612 | 1 | 0.417 | 1.23 | 1.38 |
| As3–Se3 | 2.766 | 1 | 0.311 | 1.33 | 1.44 |
| As3–Se3 | 2.767 | 1 | 0.311 | 1.33 | 1.44 |
| Ta2–Se7 | 2.589 | 1 | 0.526 | 1.24 | 1.35 |
| Ta1–Se7 | 2.633 | 2 | 0.458 | 1.26 | 1.37 |
| Ta1–Se4 | 2.688 | 1 | 0.387 | 1.26 | 1.42 |
| Ta5–Se4 | 2.700 | 1 | 0.406 | 1.27 | 1.43 |
| Ta5–Se4 | 2.702 | 1 | 0.405 | 1.27 | 1.43 |
| Ta3–Se1 | 2.703 | 1 | 0.408 | 1.27 | 1.43 |
| Ta3–Se1 | 2.704 | 1 | 0.407 | 1.27 | 1.43 |
| Ta2–Se3 | 2.730 | 1 | 0.386 | 1.28 | 1.45 |
| Ta4–Se3 | 2.762 | 1 | 0.347 | 1.30 | 1.46 |
| Ta4–Se6 | 2.762 | 2 | 0.365 | 1.30 | 1.46 |
| Ta2–Se5 | 2.766 | 1 | 0.360 | 1.30 | 1.47 |
| Ta2–Se5 | 2.772 | 1 | 0.355 | 1.30 | 1.47 |
| Ta1–Se5 | 2.800 | 1 | 0.335 | 1.29 | 1.51 |
| Ta1–As5 | 2.693 | 1 | 0.394 | 1.29 | 1.40 |
| Ta1–As5 | 2.698 | 1 | 0.391 | 1.30 | 1.40 |
| Ta5–Sb2 | 3.009 | 1 | 0.275 | 1.41 | 1.59 |
| Ta5–Sb2 | 3.013 | 1 | 0.273 | 1.42 | 1.60 |
| Ta3–Sb2 | 3.568 | 1 | 0.114 | 1.64 | 1.93 |
| Ta3–Sb2 | 3.569 | 1 | 0.114 | 1.64 | 1.93 |

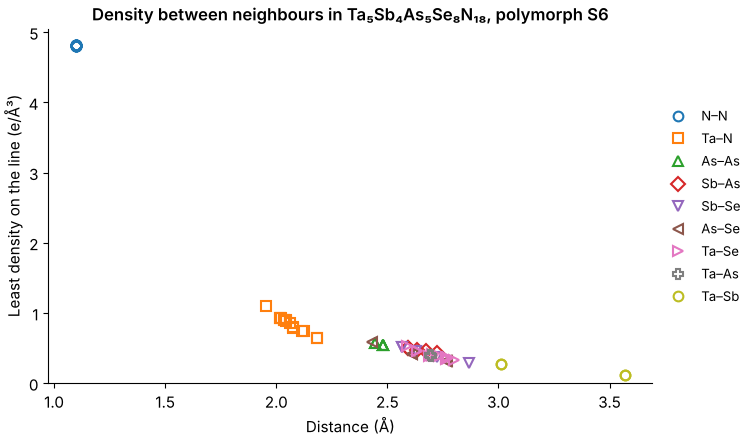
The least electron density on the straight line between each pair of neighbours, against their distance.

This is the density in e/Å³ along the densest contact of each pair of elements, against the share of the way from the first atom to the second.

| Share | N–N, 1.10 Å | Ta–N, 1.95 Å | As–As, 2.45 Å | Sb–As, 2.59 Å | Sb–Se, 2.57 Å | As–Se, 2.43 Å | Ta–Se, 2.59 Å | Ta–As, 2.69 Å | Ta–Sb, 3.01 Å |
| --- | --- | --- | --- | --- | --- | --- | --- | --- | --- |
| 0.15 | 23.8 | 102 | 25.2 | 25.1 | 25.6 | 25.9 | 30.3 | 25.6 | 16.4 |
| 0.20 | 9.44 | 29.6 | 6.84 | 10.9 | 11.3 | 7.07 | 9.98 | 8.69 | 5.9 |
| 0.25 | 6.05 | 12.2 | 2.26 | 3.97 | 4.17 | 2.31 | 4.51 | 3.83 | 2.39 |
| 0.30 | 5.25 | 6.39 | 1.12 | 1.62 | 1.67 | 1.13 | 2.12 | 1.73 | 1 |
| 0.35 | 5.03 | 3.6 | 0.783 | 0.867 | 0.868 | 0.775 | 1.09 | 0.85 | 0.499 |
| 0.40 | 4.91 | 2.14 | 0.65 | 0.614 | 0.606 | 0.642 | 0.676 | 0.515 | 0.326 |
| 0.45 | 4.84 | 1.43 | 0.588 | 0.529 | 0.526 | 0.591 | 0.541 | 0.407 | 0.278 |
| 0.50 | 4.82 | 1.15 | 0.572 | 0.506 | 0.522 | 0.586 | 0.532 | 0.4 | 0.281 |
| 0.55 | 4.84 | 1.12 | 0.605 | 0.528 | 0.569 | 0.635 | 0.595 | 0.448 | 0.315 |
| 0.60 | 4.92 | 1.26 | 0.688 | 0.598 | 0.668 | 0.739 | 0.717 | 0.545 | 0.384 |
| 0.65 | 5.03 | 1.57 | 0.828 | 0.713 | 0.83 | 0.912 | 0.902 | 0.688 | 0.515 |
| 0.70 | 5.25 | 2.02 | 1.17 | 0.969 | 1.1 | 1.24 | 1.19 | 0.935 | 0.844 |
| 0.75 | 6.05 | 2.64 | 2.3 | 1.76 | 1.81 | 2.23 | 1.86 | 1.58 | 1.88 |
| 0.80 | 9.47 | 3.36 | 6.85 | 5.1 | 4.84 | 6.41 | 4.7 | 4.24 | 5.69 |
| 0.85 | 23.8 | 4.5 | 25.2 | 19.9 | 19.7 | 25 | 19 | 16.9 | 17.6 |

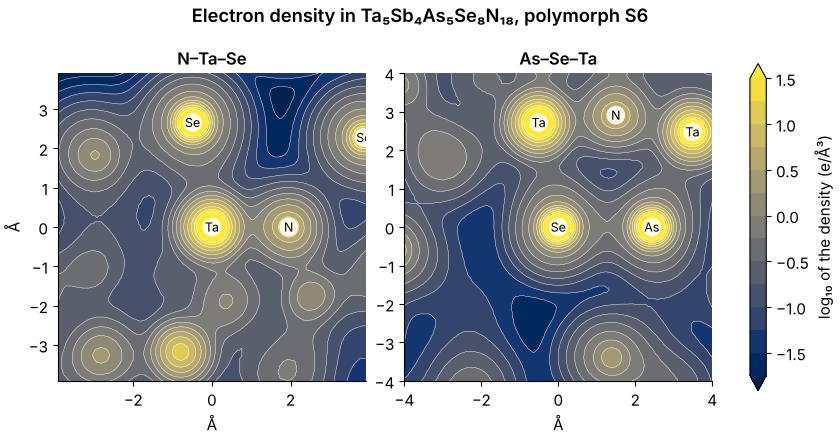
The density of all electrons in planes through N–Ta–Se and As–Se–Ta, with contours a quarter of a decade apart. Atoms within 0.35 Å of a plane are labelled.

The electron localisation function, ELF, is near 1 where electrons pair, 0.5 in a uniform gas, and near 0 between closed shells. It was found from the smooth valence orbitals on a grid of 24×70×140 points, so it is only qualitative near a nucleus, and means nothing inside the cores. These are its values along the same lines.

| Share | N–N | Ta–N | As–As | Sb–As | Sb–Se | As–Se | Ta–Se | Ta–As | Ta–Sb |
| --- | --- | --- | --- | --- | --- | --- | --- | --- | --- |
| 0.25 | 0.51 | 0.84 | 0.58 | 0.21 | 0.18 | 0.55 | 0.81 | 0.78 | 0.70 |
| 0.30 | 0.66 | 0.80 | 0.67 | 0.37 | 0.32 | 0.64 | 0.66 | 0.58 | 0.42 |
| 0.35 | 0.77 | 0.70 | 0.71 | 0.45 | 0.40 | 0.68 | 0.43 | 0.33 | 0.23 |
| 0.40 | 0.83 | 0.52 | 0.73 | 0.50 | 0.43 | 0.69 | 0.33 | 0.23 | 0.22 |
| 0.45 | 0.86 | 0.38 | 0.75 | 0.60 | 0.53 | 0.72 | 0.43 | 0.32 | 0.34 |
| 0.50 | 0.87 | 0.38 | 0.78 | 0.71 | 0.67 | 0.76 | 0.65 | 0.54 | 0.52 |
| 0.55 | 0.86 | 0.52 | 0.79 | 0.75 | 0.76 | 0.79 | 0.81 | 0.73 | 0.59 |
| 0.60 | 0.83 | 0.70 | 0.78 | 0.74 | 0.80 | 0.81 | 0.88 | 0.80 | 0.54 |
| 0.65 | 0.76 | 0.81 | 0.78 | 0.73 | 0.81 | 0.81 | 0.90 | 0.82 | 0.48 |
| 0.70 | 0.65 | 0.84 | 0.74 | 0.70 | 0.80 | 0.78 | 0.89 | 0.81 | 0.46 |
| 0.75 | 0.49 | 0.80 | 0.65 | 0.62 | 0.75 | 0.73 | 0.85 | 0.76 | 0.35 |

| Pair | Mean ELF where the density is least |
| --- | --- |
| N–N | 0.87 |
| Ta–N | 0.39 |
| As–As | 0.77 |
| Sb–As | 0.71 |
| Sb–Se | 0.52 |
| As–Se | 0.57 |
| Ta–Se | 0.43 |
| Ta–As | 0.44 |
| Ta–Sb | 0.30 |

Its maxima above 0.6 that lie over 0.45 Å from every nucleus mark bonding pairs, lone pairs, or the closed outer shell of an anion or a cation. One this close to a heavy atom can lie inside its core. In a void with almost no density the function is unreliable. This is the highest beside each site.

| Nearest site | ELF | Fractional position | Distance (Å) | Next nearest | Its distance (Å) |
| --- | --- | --- | --- | --- | --- |
| N13 | 0.97 | 0.042 0.714 0.436 | 0.73 | N12 | 1.83 |
| N1 | 0.97 | 0.583 0.043 0.379 | 0.69 | N6 | 1.78 |
| N15 | 0.97 | 0.625 0.471 0.329 | 0.74 | N5 | 1.83 |
| N3 | 0.97 | 0.458 0.543 0.457 | 0.72 | N16 | 1.81 |
| N11 | 0.97 | 0.708 0.886 0.464 | 0.71 | N14 | 1.80 |
| N10 | 0.97 | 0.958 0.271 0.429 | 0.75 | N8 | 1.85 |
| N2 | 0.97 | 0.917 0.700 0.643 | 0.68 | N17 | 1.78 |
| N16 | 0.97 | 0.750 0.400 0.521 | 0.76 | N3 | 1.86 |
| N14 | 0.97 | 0.542 0.986 0.564 | 0.69 | N11 | 1.79 |
| N8 | 0.97 | 0.250 0.129 0.486 | 0.63 | N10 | 1.73 |
| N5 | 0.97 | 0.500 0.257 0.336 | 0.66 | N15 | 1.75 |
| N17 | 0.97 | 0.208 0.729 0.543 | 0.72 | N2 | 1.81 |
| N6 | 0.97 | 0.167 0.900 0.300 | 0.70 | N1 | 1.80 |
| N12 | 0.96 | 0.250 0.657 0.329 | 0.70 | N13 | 1.80 |
| Se2 | 0.94 | 0.875 0.129 0.243 | 0.88 | Sb1 | 2.79 |
| Se7 | 0.94 | 0.500 0.786 0.714 | 0.97 | N2 | 2.76 |
| Se4 | 0.94 | 0.083 0.929 0.657 | 0.93 | N2 | 2.63 |
| Se6 | 0.93 | 0.833 0.257 0.971 | 0.88 | Sb3 | 2.66 |
| Se1 | 0.93 | 0.333 0.471 0.614 | 0.86 | N16 | 2.77 |
| Se5 | 0.93 | 0.125 0.800 0.936 | 0.89 | As1 | 2.73 |
| Se8 | 0.93 | 0.667 0.800 0.093 | 0.91 | As1 | 2.71 |
| Se3 | 0.89 | 0.458 0.557 0.900 | 0.86 | Ta2 | 1.89 |
| As4 | 0.89 | 0.042 0.443 0.243 | 1.28 | N15 | 2.61 |
| Sb4 | 0.88 | 0.708 0.771 0.250 | 1.51 | N6 | 2.88 |
| Sb2 | 0.88 | 0.125 0.171 0.586 | 1.47 | N8 | 2.49 |
| As1 | 0.87 | 0.667 0.871 0.007 | 0.89 | Se8 | 2.61 |
| Ta4 | 0.87 | 0.333 0.300 0.821 | 0.49 | N4 | 1.79 |
| N4 | 0.87 | 0.833 0.343 0.779 | 0.65 | Ta3 | 1.43 |
| N18 | 0.87 | 0.250 0.171 0.836 | 0.67 | Ta4 | 1.53 |
| As2 | 0.86 | 0.333 0.186 0.043 | 1.21 | Se6 | 3.09 |
| Ta2 | 0.86 | 0.458 0.614 0.807 | 0.45 | N7 | 1.83 |
| Ta3 | 0.86 | 0.833 0.400 0.736 | 0.53 | N4 | 1.83 |
| N7 | 0.86 | 0.833 0.643 0.793 | 0.66 | Ta2 | 1.49 |
| N9 | 0.86 | 0.375 0.414 0.814 | 0.68 | Ta4 | 1.46 |
| As3 | 0.86 | 0.042 0.657 0.993 | 0.84 | Se5 | 2.70 |
| Ta5 | 0.85 | 0.750 0.143 0.771 | 0.45 | N18 | 1.86 |
| Sb1 | 0.85 | 0.250 0.886 0.186 | 1.48 | N6 | 2.88 |
| Ta1 | 0.85 | 0.208 0.929 0.821 | 0.47 | Se7 | 2.36 |
| As5 | 0.83 | 0.917 0.014 0.879 | 0.94 | Ta1 | 1.81 |
| Sb3 | 0.74 | 0.917 0.286 0.071 | 1.39 | As2 | 2.91 |

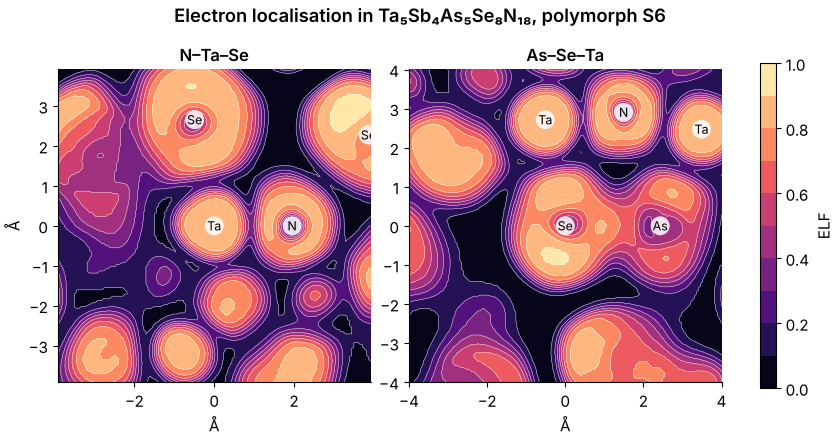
The electron localisation function of the valence electrons in planes through N–Ta–Se and As–Se–Ta. Atoms within 0.35 Å of a plane are labelled, and values inside their cores mean nothing. Any specks or ragged edges where the density is low are numerical noise.

VASP averages an electron's electrostatic energy in the smooth density over a small sphere round each nucleus. Between atoms of one element, a lower energy tends to bind the core electrons more tightly. It isn't a core level, which also feels exchange and correlation, and the true shape of the atom's own shells inside its sphere. So calculated core levels can split by more or less. These are VASP's values in eV, with the atoms in order of atomic number.

```
 average (electrostatic) potential at core
       1-126.4310       2-126.0269       3-126.2065       4-123.8998       5-126.3149
       6-126.4432       7-123.4491       8-126.2349       9-123.4981      10-126.2331
      11-126.1283      12-126.3643      13-126.3438      14-126.1367      15-126.3245
      16-126.2167      17-125.9964      18-123.9395      19 -39.0858      20 -38.8387
      21 -39.6400      22 -38.6950      23 -39.1826      24 -59.3879      25 -59.8946
      26 -59.6873      27 -59.6304      28 -59.2543      29 -59.9342      30 -59.3265
      31 -60.3078      32 -90.0713      33 -89.2816      34 -89.4712      35 -89.7722
      36 -97.9672      37 -98.7247      38 -98.6701      39 -98.9414      40 -98.4998
```

| Site | Energy at the core (eV) | Below the element's mean (eV) | Madelung potential of the Bader charges (V) | Of the nominal charges (V) |
| --- | --- | --- | --- | --- |
| Ta1 | -97.967 | -0.59 | -10.40 | +97.24 |
| Ta2 | -98.725 | +0.16 | -19.28 | +61.48 |
| Ta3 | -98.670 | +0.11 | -20.43 | -15.01 |
| Ta4 | -98.941 | +0.38 | -20.38 | +99.56 |
| Ta5 | -98.500 | -0.06 | -11.46 | +31.79 |
| Sb1 | -90.071 | +0.42 | -5.15 | +87.53 |
| Sb2 | -89.282 | -0.37 | +2.65 | -89.60 |
| Sb3 | -89.471 | -0.18 | -2.94 | +183.30 |
| Sb4 | -89.772 | +0.12 | -3.76 | +45.25 |
| As1 | -39.086 | 0.00 | -1.62 | +228.44 |
| As2 | -38.839 | -0.25 | +0.69 | +216.27 |
| As3 | -39.640 | +0.55 | -3.82 | +184.41 |
| As4 | -38.695 | -0.39 | +2.49 | +63.95 |
| As5 | -39.183 | +0.09 | +3.39 | +195.58 |
| Se1 | -59.388 | -0.29 | +7.22 | -74.76 |
| Se2 | -59.895 | +0.22 | +3.12 | +62.35 |
| Se3 | -59.687 | +0.01 | +7.76 | +210.86 |
| Se4 | -59.630 | -0.05 | +8.35 | -10.81 |
| Se5 | -59.254 | -0.42 | +9.03 | +208.56 |
| Se6 | -59.934 | +0.26 | +5.97 | +236.86 |
| Se7 | -59.327 | -0.35 | +8.29 | +57.10 |
| Se8 | -60.308 | +0.63 | +4.22 | +219.60 |
| N1 | -126.431 | +0.75 | -1.47 | -199.45 |
| N2 | -126.027 | +0.35 | -3.30 | -180.64 |
| N3 | -126.207 | +0.53 | -2.23 | -269.19 |
| N4 | -123.900 | -1.78 | +24.81 | +153.00 |
| N5 | -126.315 | +0.64 | -2.96 | -169.25 |
| N6 | -126.443 | +0.77 | -0.30 | -147.13 |
| N7 | -123.449 | -2.23 | +20.36 | +99.86 |
| N8 | -126.235 | +0.56 | -1.70 | -254.94 |
| N9 | -123.498 | -2.18 | +23.11 | +124.27 |
| N10 | -126.233 | +0.56 | -1.83 | -259.21 |
| N11 | -126.128 | +0.45 | -2.16 | -260.54 |
| N12 | -126.364 | +0.69 | -0.52 | -189.24 |
| N13 | -126.344 | +0.67 | -1.75 | -240.80 |
| N14 | -126.137 | +0.46 | -1.55 | -230.91 |
| N15 | -126.325 | +0.65 | -2.24 | -162.42 |
| N16 | -126.217 | +0.54 | -2.25 | -256.67 |
| N17 | -125.996 | +0.32 | -2.85 | -229.16 |
| N18 | -123.939 | -1.74 | +23.46 | +181.95 |

The Madelung potentials are Ewald sums over point charges at the other nuclei. A higher one binds electrons more tightly, but it leaves out the atom's own charge and the shapes of its neighbours, so it need not follow small shifts. Their energy, E = ½ Σ qV, is -4.57 eV per atom with the Bader charges and 157.53 with the nominal ones.

Maxima of the density away from the nuclei hold 0.002 electrons per atom, which are counted for no atom.

## Powder patterns and thermal motion of polymorph S6

DFT here is VASP in r²SCAN+rVV10.

The phonons here are calculated in the learned interatomic potential that was used for the structure search.

A powder pattern is how a laboratory would recognise the phase. The lines' places follow from the cell by Bragg's law, λ = 2d sin θ, and their strengths from the structure factor F = Σ f·exp(−2π² g·U·g)·exp(2πi g·r), summed over the atoms. Here g is the reciprocal vector of length 1/d, r an atom's place, U its tensor of mean square displacements, and f its scattering strength. For X-rays f starts at the atomic number and falls with sin θ/λ, and for neutrons it's a fixed length, which doesn't grow with the atomic number. Both come from standard tables for neutral, natural atoms. The wavelength is set to λ = 1.5406 Å (copper Kα₁) throughout.

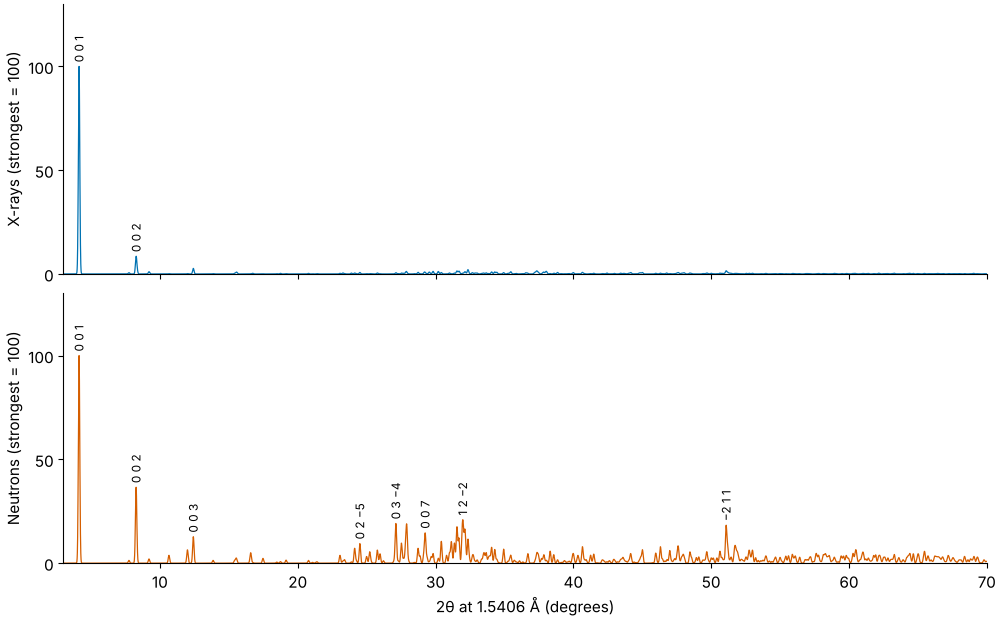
The calculated powder pattern of S6, for X-rays (top) and neutrons (bottom). Lines are given a full width of 0.12°, and some strong peaks are labelled, in the conventional cell of S6, by the reflection that adds the most at their top.

### Polymorph S6

DFT's static cell, in P1, has a = 3.574, b = 11.614 and c = 21.550 Å, with α = 96.1°, β = 93.7° and γ = 98.8°. No thermal expansion could be calculated for it, so that cell is used, and a warm sample's lines would shift.

Its harmonic phonons in the learned potential aren't all real as interpolated, so no thermal factors are applied, and the lines at high angles are too strong.

#### The strongest X-ray line, worked through

For 0 0 1, d = 21.3545 Å, so 2θ = 4.13° and sin θ/λ = 0.0234 per Å. Each element's sum is over its atoms in the calculated cell of 40, and holds their phases.

| Element | f (electrons) | Sum, real part | Imaginary part |
| --- | --- | --- | --- |
| N | 6.95 | −9.872 | 0.350 |
| As | 32.82 | 4.110 | 0.791 |
| Se | 33.83 | 2.845 | −2.737 |
| Sb | 50.75 | 1.140 | 1.441 |
| Ta | 72.68 | 1.382 | −4.640 |

Adding f times each sum gives |F| = 459.1 electrons. The line's strength is |F|² times the number of equivalent reflections, 2, times the Lorentz and polarisation factor (1 + cos²2θ)/(sin²θ·cos θ) = 1534.1. Neutrons have the same form without the factor 1 + cos²2θ.

#### Lines

From 2θ = 3.1° to 70°, 254 distinct reflections reach 1% of the strongest for X-rays or for neutrons. These are the 150 strongest. Reflections that overlap are listed apart.

| h k l | d (Å) | 2θ (°) | Equivalents | X-ray F (electrons) | X-ray strength (strongest = 100) | Neutron F (fm) | Neutron strength (strongest = 100) |
| --- | --- | --- | --- | --- | --- | --- | --- |
| 0 0 1 | 21.3545 | 4.13 | 2 | 459.1 | 100.0 | 46.0 | 100.0 |
| 0 0 2 | 10.6773 | 8.27 | 2 | 261.4 | 8.1 | 55.5 | 36.5 |
| 0 1 1 | 9.5958 | 9.21 | 2 | 106.8 | 1.1 | 14.5 | 2.0 |
| 0 1 −2 | 8.2956 | 10.66 | 2 | 42.5 | 0.1 | 23.0 | 3.8 |
| 0 1 2 | 7.3705 | 12.00 | 2 | 56.5 | 0.2 | 33.7 | 6.4 |
| 0 0 3 | 7.1182 | 12.42 | 2 | 227.0 | 2.7 | 49.1 | 12.7 |
| 0 2 0 | 5.6987 | 15.54 | 2 | 138.6 | 0.6 | 25.7 | 2.3 |
| 0 0 4 | 5.3386 | 16.59 | 2 | 28.0 | 0.0 | 38.1 | 4.3 |
| 0 1 −4 | 5.0697 | 17.48 | 2 | 51.2 | 0.1 | 29.1 | 2.3 |
| 0 1 5 | 3.8528 | 23.07 | 2 | 145.1 | 0.3 | 49.0 | 3.8 |
| 0 2 4 | 3.6852 | 24.13 | 2 | 181.2 | 0.4 | 70.3 | 7.1 |
| 0 2 −5 | 3.6292 | 24.51 | 2 | 234.5 | 0.7 | 82.2 | 9.5 |
| 0 0 6 | 3.5591 | 25.00 | 2 | 98.8 | 0.1 | 48.8 | 3.2 |
| 0 3 −3 | 3.5290 | 25.22 | 2 | 69.4 | 0.1 | 58.1 | 4.5 |
| 1 −1 1 | 3.4539 | 25.77 | 2 | 104.0 | 0.1 | 46.2 | 2.7 |
| 0 3 2 | 3.4530 | 25.78 | 2 | 168.9 | 0.3 | 53.3 | 3.6 |
| 1 0 −2 | 3.4282 | 25.97 | 2 | 95.5 | 0.1 | 50.7 | 3.2 |
| 0 1 6 | 3.2887 | 27.09 | 2 | 91.1 | 0.1 | 76.4 | 6.7 |
| 0 3 −4 | 3.2837 | 27.13 | 2 | 223.2 | 0.5 | 109.7 | 13.8 |
| 0 2 5 | 3.2392 | 27.51 | 2 | 25.0 | 0.0 | 69.2 | 5.4 |
| 1 −2 0 | 3.2367 | 27.54 | 2 | 132.1 | 0.2 | 59.8 | 4.0 |
| −1 1 3 | 3.2204 | 27.68 | 2 | 132.0 | 0.2 | 42.8 | 2.0 |
| −1 2 1 | 3.2045 | 27.82 | 2 | 135.5 | 0.2 | 74.3 | 6.0 |
| 1 −2 1 | 3.1957 | 27.90 | 2 | 133.6 | 0.2 | 85.1 | 7.9 |
| 0 2 −6 | 3.1926 | 27.92 | 2 | 139.1 | 0.2 | 91.7 | 9.1 |
| −1 2 2 | 3.1055 | 28.72 | 2 | 219.7 | 0.4 | 69.7 | 5.0 |
| 1 −1 3 | 3.1032 | 28.75 | 2 | 196.1 | 0.4 | 46.4 | 2.2 |
| 1 −2 2 | 3.0895 | 28.88 | 2 | 90.1 | 0.1 | 57.6 | 3.4 |
| 1 1 −3 | 3.0618 | 29.14 | 2 | 93.7 | 0.1 | 56.6 | 3.2 |
| 0 0 7 | 3.0506 | 29.25 | 2 | 224.4 | 0.4 | 115.7 | 13.3 |
| 0 1 −7 | 3.0378 | 29.38 | 2 | 137.8 | 0.2 | 52.5 | 2.7 |
| −1 1 4 | 3.0078 | 29.68 | 2 | 140.6 | 0.2 | 56.1 | 3.1 |
| 1 1 2 | 2.9936 | 29.82 | 2 | 382.6 | 1.2 | 69.0 | 4.6 |
| −1 2 3 | 2.9567 | 30.20 | 2 | 380.6 | 1.2 | 50.0 | 2.4 |
| 1 −2 3 | 2.9362 | 30.42 | 2 | 79.1 | 0.1 | 55.5 | 2.9 |
| 0 3 4 | 2.9361 | 30.42 | 2 | 277.7 | 0.6 | 90.8 | 7.6 |
| 1 1 −4 | 2.9007 | 30.80 | 2 | 85.7 | 0.1 | 64.6 | 3.8 |
| 1 −1 4 | 2.8816 | 31.01 | 2 | 244.9 | 0.5 | 72.8 | 4.7 |
| 0 2 6 | 2.8704 | 31.13 | 2 | 15.3 | 0.0 | 59.3 | 3.1 |
| 0 4 −1 | 2.8690 | 31.15 | 2 | 90.3 | 0.1 | 86.8 | 6.7 |
| 0 4 0 | 2.8494 | 31.37 | 2 | 235.1 | 0.4 | 104.9 | 9.6 |
| 1 0 −5 | 2.8338 | 31.55 | 2 | 255.4 | 0.5 | 94.8 | 7.8 |
| 1 0 4 | 2.8325 | 31.56 | 2 | 314.4 | 0.7 | 99.3 | 8.5 |
| 1 2 −1 | 2.8212 | 31.69 | 2 | 229.7 | 0.4 | 84.3 | 6.1 |
| 1 1 3 | 2.8203 | 31.70 | 2 | 294.5 | 0.6 | 81.3 | 5.7 |
| 1 −3 1 | 2.8016 | 31.92 | 2 | 74.1 | 0.0 | 71.5 | 4.3 |
| 1 2 0 | 2.7996 | 31.94 | 2 | 149.6 | 0.2 | 99.8 | 8.4 |
| 1 2 −2 | 2.7943 | 32.00 | 2 | 179.1 | 0.2 | 126.6 | 13.5 |
| −1 3 1 | 2.7863 | 32.10 | 2 | 147.2 | 0.2 | 67.4 | 3.8 |
| −1 1 5 | 2.7839 | 32.13 | 2 | 310.6 | 0.7 | 96.2 | 7.7 |
| 0 4 1 | 2.7816 | 32.15 | 2 | 39.1 | 0.0 | 61.5 | 3.2 |
| −1 2 4 | 2.7792 | 32.18 | 2 | 234.1 | 0.4 | 66.0 | 3.6 |
| 0 3 −6 | 2.7652 | 32.35 | 2 | 529.9 | 2.0 | 114.6 | 10.8 |
| 1 −3 2 | 2.7391 | 32.67 | 2 | 285.2 | 0.6 | 57.8 | 2.7 |
| 1 2 1 | 2.7325 | 32.75 | 2 | 150.5 | 0.2 | 60.7 | 3.0 |
| 0 3 5 | 2.6856 | 33.34 | 2 | 204.3 | 0.3 | 48.8 | 1.9 |
| 0 4 2 | 2.6755 | 33.47 | 2 | 243.5 | 0.4 | 61.4 | 2.9 |
| 0 1 −8 | 2.6698 | 33.54 | 2 | 119.1 | 0.1 | 54.3 | 2.3 |
| 1 −1 5 | 2.6593 | 33.68 | 2 | 287.6 | 0.5 | 80.5 | 5.0 |
| 0 4 −4 | 2.6467 | 33.84 | 2 | 178.6 | 0.2 | 57.0 | 2.5 |
| 1 −3 3 | 2.6394 | 33.94 | 2 | 92.3 | 0.1 | 61.1 | 2.8 |
| 1 2 2 | 2.6293 | 34.07 | 2 | 389.6 | 1.0 | 99.2 | 7.4 |
| 1 0 −6 | 2.6132 | 34.29 | 2 | 298.4 | 0.6 | 67.1 | 3.3 |
| 1 0 5 | 2.6119 | 34.31 | 2 | 258.4 | 0.4 | 65.3 | 3.2 |
| −1 3 3 | 2.6015 | 34.45 | 2 | 360.9 | 0.8 | 49.9 | 1.8 |
| −1 1 6 | 2.5656 | 34.94 | 2 | 311.8 | 0.6 | 92.2 | 6.1 |
| 0 3 −7 | 2.5287 | 35.47 | 2 | 390.9 | 0.9 | 54.3 | 2.1 |
| 1 −1 6 | 2.4488 | 36.67 | 2 | 275.5 | 0.4 | 54.8 | 2.0 |
| 1 1 5 | 2.4459 | 36.71 | 2 | 59.8 | 0.0 | 68.4 | 3.1 |
| 1 0 6 | 2.4048 | 37.36 | 2 | 378.4 | 0.7 | 62.8 | 2.5 |
| 0 4 4 | 2.3989 | 37.46 | 2 | 347.0 | 0.6 | 75.3 | 3.6 |
| 1 −3 5 | 2.3754 | 37.84 | 2 | 53.0 | 0.0 | 66.4 | 2.7 |
| 1 3 1 | 2.3478 | 38.31 | 2 | 167.2 | 0.1 | 80.0 | 3.9 |
| 1 2 −6 | 2.3462 | 38.33 | 2 | 45.2 | 0.0 | 56.7 | 1.9 |
| −1 4 2 | 2.3320 | 38.58 | 2 | 185.8 | 0.2 | 82.3 | 4.0 |
| 0 3 7 | 2.2525 | 39.99 | 2 | 301.8 | 0.4 | 64.6 | 2.3 |
| 1 −4 4 | 2.2351 | 40.32 | 2 | 133.3 | 0.1 | 70.1 | 2.7 |
| 1 0 −8 | 2.2172 | 40.66 | 2 | 220.1 | 0.2 | 69.1 | 2.6 |
| 1 0 7 | 2.2161 | 40.68 | 2 | 196.5 | 0.2 | 60.8 | 2.0 |
| −1 3 6 | 2.1870 | 41.25 | 2 | 190.9 | 0.2 | 63.2 | 2.1 |
| 1 1 −8 | 2.1749 | 41.49 | 2 | 266.3 | 0.3 | 84.6 | 3.7 |
| 1 −2 8 | 2.0500 | 44.14 | 2 | 333.0 | 0.4 | 80.5 | 3.0 |
| 1 1 −9 | 2.0182 | 44.87 | 2 | 319.5 | 0.4 | 65.2 | 1.9 |
| 1 4 −4 | 2.0130 | 45.00 | 2 | 234.6 | 0.2 | 61.4 | 1.7 |
| −1 5 2 | 2.0118 | 45.03 | 2 | 325.7 | 0.4 | 78.8 | 2.8 |
| 1 4 2 | 1.9727 | 45.97 | 2 | 296.4 | 0.3 | 96.5 | 4.1 |
| 1 −3 8 | 1.9587 | 46.32 | 2 | 203.7 | 0.1 | 80.7 | 2.8 |
| −1 5 3 | 1.9586 | 46.32 | 2 | 234.0 | 0.2 | 74.9 | 2.4 |
| −1 4 6 | 1.9584 | 46.32 | 2 | 126.6 | 0.1 | 71.5 | 2.2 |
| 1 2 −9 | 1.9320 | 47.00 | 2 | 219.5 | 0.1 | 113.8 | 5.5 |
| 0 6 −2 | 1.9094 | 47.58 | 2 | 275.7 | 0.2 | 91.4 | 3.5 |
| 1 −5 5 | 1.9082 | 47.62 | 2 | 290.0 | 0.3 | 87.9 | 3.2 |
| 0 6 0 | 1.8996 | 47.85 | 2 | 319.2 | 0.3 | 78.6 | 2.5 |
| 1 4 −6 | 1.8950 | 47.97 | 2 | 304.4 | 0.3 | 78.3 | 2.5 |
| 0 6 −3 | 1.8918 | 48.06 | 2 | 396.0 | 0.5 | 69.2 | 1.9 |
| 1 3 6 | 1.8773 | 48.45 | 2 | 202.1 | 0.1 | 102.6 | 4.2 |
| 0 6 1 | 1.8727 | 48.58 | 2 | 280.1 | 0.2 | 79.4 | 2.5 |
| 0 6 −4 | 1.8603 | 48.92 | 2 | 161.6 | 0.1 | 82.4 | 2.7 |
| −1 4 7 | 1.8540 | 49.10 | 2 | 178.3 | 0.1 | 87.1 | 3.0 |
| 1 −3 9 | 1.8342 | 49.66 | 2 | 123.8 | 0.0 | 78.0 | 2.3 |
| 0 6 2 | 1.8333 | 49.69 | 2 | 381.5 | 0.4 | 91.9 | 3.2 |
| 1 2 8 | 1.8224 | 50.01 | 2 | 301.8 | 0.2 | 68.9 | 1.8 |
| 1 3 −9 | 1.8086 | 50.42 | 2 | 211.1 | 0.1 | 75.1 | 2.1 |
| 1 5 −2 | 1.8018 | 50.62 | 2 | 248.0 | 0.2 | 82.7 | 2.5 |
| 1 −6 1 | 1.8012 | 50.64 | 2 | 242.2 | 0.2 | 82.8 | 2.6 |
| −1 3 9 | 1.7965 | 50.78 | 2 | 306.1 | 0.2 | 78.9 | 2.3 |
| −2 1 1 | 1.7866 | 51.08 | 2 | 740.1 | 1.4 | 216.3 | 17.2 |
| 2 −1 0 | 1.7830 | 51.19 | 2 | 511.2 | 0.7 | 135.3 | 6.7 |
| 2 −1 1 | 1.7672 | 51.68 | 2 | 200.8 | 0.1 | 103.0 | 3.8 |
| 2 0 −1 | 1.7658 | 51.73 | 2 | 89.4 | 0.0 | 77.2 | 2.1 |
| 0 6 −6 | 1.7645 | 51.77 | 2 | 198.8 | 0.1 | 99.8 | 3.6 |
| 1 0 10 | 1.7620 | 51.85 | 2 | 190.4 | 0.1 | 84.5 | 2.6 |
| 1 −6 4 | 1.7399 | 52.55 | 2 | 282.4 | 0.2 | 76.2 | 2.0 |
| −1 1 11 | 1.7352 | 52.71 | 2 | 210.0 | 0.1 | 97.4 | 3.3 |
| 1 5 −5 | 1.7331 | 52.78 | 2 | 311.2 | 0.2 | 110.8 | 4.3 |
| 0 6 4 | 1.7265 | 53.00 | 2 | 315.2 | 0.2 | 118.1 | 4.8 |
| 1 −3 10 | 1.7196 | 53.23 | 2 | 182.4 | 0.1 | 87.4 | 2.6 |
| 1 2 −11 | 1.6968 | 54.00 | 2 | 223.1 | 0.1 | 75.8 | 1.9 |
| 1 3 8 | 1.6775 | 54.67 | 2 | 225.0 | 0.1 | 79.9 | 2.1 |
| −1 4 9 | 1.6565 | 55.42 | 2 | 227.6 | 0.1 | 90.3 | 2.6 |
| 0 3 11 | 1.6516 | 55.60 | 2 | 222.4 | 0.1 | 81.9 | 2.1 |
| 1 0 −12 | 1.6439 | 55.88 | 2 | 178.6 | 0.1 | 90.9 | 2.6 |
| 2 −4 2 | 1.5979 | 57.64 | 2 | 72.8 | 0.0 | 75.8 | 1.7 |
| 2 1 −6 | 1.5945 | 57.78 | 2 | 164.4 | 0.1 | 78.3 | 1.8 |
| 1 3 9 | 1.5856 | 58.13 | 2 | 228.5 | 0.1 | 77.5 | 1.8 |
| 1 6 −1 | 1.5807 | 58.33 | 2 | 85.5 | 0.0 | 76.8 | 1.8 |
| 1 −7 2 | 1.5785 | 58.42 | 2 | 95.0 | 0.0 | 77.0 | 1.8 |
| 1 5 5 | 1.5744 | 58.59 | 2 | 66.1 | 0.0 | 80.3 | 1.9 |
| −1 4 10 | 1.5660 | 58.93 | 2 | 233.9 | 0.1 | 80.9 | 1.9 |
| 2 −1 6 | 1.5539 | 59.44 | 2 | 139.9 | 0.0 | 85.2 | 2.1 |
| 2 1 −7 | 1.5496 | 59.62 | 2 | 107.9 | 0.0 | 82.9 | 2.0 |
| 1 −7 4 | 1.5458 | 59.78 | 2 | 194.0 | 0.1 | 81.1 | 1.9 |
| 1 4 8 | 1.5338 | 60.29 | 2 | 212.0 | 0.1 | 100.8 | 2.9 |
| −2 1 8 | 1.5297 | 60.47 | 2 | 172.5 | 0.1 | 116.6 | 3.8 |
| 1 −3 12 | 1.5192 | 60.93 | 2 | 215.0 | 0.1 | 94.3 | 2.5 |
| 1 2 −13 | 1.5002 | 61.79 | 2 | 225.7 | 0.1 | 98.7 | 2.7 |
| 2 2 −7 | 1.4926 | 62.14 | 2 | 426.9 | 0.3 | 98.2 | 2.6 |
| 2 −5 3 | 1.4850 | 62.49 | 2 | 147.8 | 0.0 | 93.2 | 2.3 |
| 1 −6 9 | 1.4828 | 62.60 | 2 | 147.0 | 0.0 | 89.6 | 2.1 |
| 2 −4 6 | 1.4681 | 63.30 | 2 | 363.9 | 0.2 | 103.3 | 2.8 |
| 1 4 9 | 1.4611 | 63.63 | 2 | 219.9 | 0.1 | 81.8 | 1.7 |
| 1 −7 7 | 1.4477 | 64.29 | 2 | 242.3 | 0.1 | 82.5 | 1.7 |
| −1 5 10 | 1.4453 | 64.41 | 2 | 215.3 | 0.1 | 100.1 | 2.6 |
| 2 3 3 | 1.4402 | 64.67 | 2 | 282.1 | 0.1 | 100.1 | 2.5 |
| 0 1 −15 | 1.4336 | 65.00 | 2 | 204.7 | 0.1 | 85.3 | 1.8 |
| 2 −4 7 | 1.4242 | 65.49 | 2 | 245.0 | 0.1 | 103.2 | 2.7 |
| 2 2 6 | 1.4101 | 66.22 | 2 | 280.1 | 0.1 | 90.3 | 2.0 |
| 2 4 0 | 1.3998 | 66.78 | 2 | 70.6 | 0.0 | 83.6 | 1.7 |
| 0 1 15 | 1.3926 | 67.17 | 2 | 141.7 | 0.0 | 94.8 | 2.2 |
| 1 −7 9 | 1.3632 | 68.81 | 2 | 256.0 | 0.1 | 88.7 | 1.8 |

### Limits

Texture, absorption, anomalous scattering and diffuse scattering are left out. No thermal factors or expansion could be calculated for S6, since too many of its interpolated phonons in the learned potential are imaginary.

DFT did not finish relaxing S6, so its peaks' angles, and their shifts in the learned potential's cell, are for a cell that isn't at DFT's minimum.

## Optical properties of Ta5Sb4As5Se8N18 in polymorph S6

It is one ordered structure, in space group P1.

#### Set-up

The cell has 40 atoms, and these vectors in Å, which fix the axes x, y and z and all fractional coordinates: a₁ = (3.5737, -0.0004, 0.0009); a₂ = (-1.7748, 11.4777, -0.0184); a₃ = (-1.4106, -2.5027, 21.3582). The ground state is that of r²SCAN+rVV10 in VASP, at 600 eV on a 9×3×2 mesh, with 338 valence electrons.

```
       N       E                     dE             d eps       ncg     rms          rms(c)
DAV:   1    -0.728990628476E+03   -0.72899E+03   -0.39115E+01 20784   0.387E+01    0.475E+01
DAV:   2    -0.794497853247E+03   -0.65507E+02   -0.18647E+02 21424   0.597E+01    0.604E+01
DAV:   3    -0.712809459527E+03    0.81688E+02   -0.13600E+02 21592   0.537E+01    0.416E+01
DAV:   4    -0.715619011531E+03   -0.28096E+01   -0.14624E+01 21168   0.241E+01    0.315E+01
DAV:   5    -0.721446529009E+03   -0.58275E+01   -0.27588E+01 21296   0.206E+01    0.179E+01
DAV:   6    -0.715302371561E+03    0.61442E+01   -0.27338E+01 21672   0.186E+01    0.821E+00
DAV:   7    -0.715724128851E+03   -0.42176E+00   -0.44288E+00 21864   0.651E+00    0.516E+00
DAV:   8    -0.715631121382E+03    0.93007E-01   -0.48812E-01 22712   0.387E+00    0.220E+00
DAV:   9    -0.715532904215E+03    0.98217E-01   -0.21383E-01 20656   0.279E+00    0.135E+00
DAV:  10    -0.715511077152E+03    0.21827E-01   -0.11109E-01 21744   0.126E+00    0.109E+00
DAV:  11    -0.715496912219E+03    0.14165E-01   -0.28595E-02 22768   0.792E-01    0.716E-01
DAV:  12    -0.715495754585E+03    0.11576E-02   -0.13408E-02 21416   0.678E-01    0.607E-01
DAV:  13    -0.715482806709E+03    0.12948E-01   -0.11602E-02 21808   0.724E-01    0.341E-01
DAV:  14    -0.715476920287E+03    0.58864E-02   -0.17611E-02 22648   0.622E-01    0.167E-01
DAV:  15    -0.715476718030E+03    0.20226E-03   -0.61777E-03 22528   0.284E-01    0.909E-02
DAV:  16    -0.715475456836E+03    0.12612E-02   -0.16744E-03 19328   0.297E-01    0.900E-02
DAV:  17    -0.715475245242E+03    0.21159E-03   -0.16192E-03 20496   0.185E-01    0.516E-02
DAV:  18    -0.715475238239E+03    0.70030E-05   -0.38659E-04 18688   0.993E-02    0.981E-02
DAV:  19    -0.715475133242E+03    0.10500E-03   -0.16417E-04 15168   0.992E-02    0.372E-02
DAV:  20    -0.715475126220E+03    0.70221E-05   -0.13040E-04 14776   0.690E-02    0.474E-02
DAV:  21    -0.715475119829E+03    0.63910E-05   -0.31908E-05 10256   0.548E-02
   1 F= -.71547512E+03 E0= -.71546210E+03  d E =-.260317E-01
```

Its density was then held while many empty bands were found on other meshes. ε₂ is the sum of the squared dipoles of all the vertical transitions at each energy, broadened by Gaussians of 0.2 eV, and ε₁ follows from it by the Kramers–Kronig relation. This treats electrons and holes as independent, so it has no excitons, no local fields and no transitions that need a phonon. These are the optical run's main settings.

```
ENCUT = 600
NBANDS = 417
ISMEAR = 0
SIGMA = 0.2
METAGGA = R2SCAN
LUSE_VDW = True
BPARAM = 11.95
CPARAM = 0.0093
ICHARG = 11
LOPTICS = True
OMEGAMAX = 120
NEDOS = 12001
CSHIFT = 0.01
```

#### Convergence

Bands cross the Fermi level, so there is no gap, and the free electrons screen light with a plasma energy ωp, which their velocities at the Fermi level set. The run has no spin. Magnetic order or a larger cell, which it doesn't allow, could open a gap. A run is complete up to its top band's lowest level, measured from the Fermi level, and VASP rounds the number of bands up to suit its processors.

On the 6×2×2 mesh VASP gives this tensor of ωp², in eV²:

```
 plasma frequency squared (from intraband transitions)
       1.454      -0.005       0.000
      -0.005       0.046      -0.000
       0.000      -0.000       0.000
```

On the 7×2×2 mesh VASP gives this tensor of ωp², in eV²:

```
 plasma frequency squared (from intraband transitions)
       4.925      -0.078       0.001
      -0.078       0.033      -0.000
       0.001      -0.000       0.000
```

On the 7×3×2 mesh VASP gives this tensor of ωp², in eV²:

```
 plasma frequency squared (from intraband transitions)
       4.986       0.008       0.001
       0.008       0.101      -0.000
       0.001      -0.000       0.000
```

| Mesh | Distinct points | Bands | Complete to (eV) | ωp² along x (eV²) | Along y | Along z |
| --- | --- | --- | --- | --- | --- | --- |
| 6×2×2 | 16 | 432 | 22.61 | 1.45 | 0.05 | 0.00 |
| 7×2×2 | 16 | 432 | 22.64 | 4.92 | 0.03 | 0.00 |
| 7×3×2 | 22 | 432 | 22.69 | 4.99 | 0.10 | 0.00 |

A metal's sums are rough, so the meshes are averaged. The free electrons add −ωp² / (ω (ω + iγ)) to the tensor, with an assumed damping γ of 0.1 eV. VASP's mean ωp² is 1.283 eV², whose root is 1.13 eV.

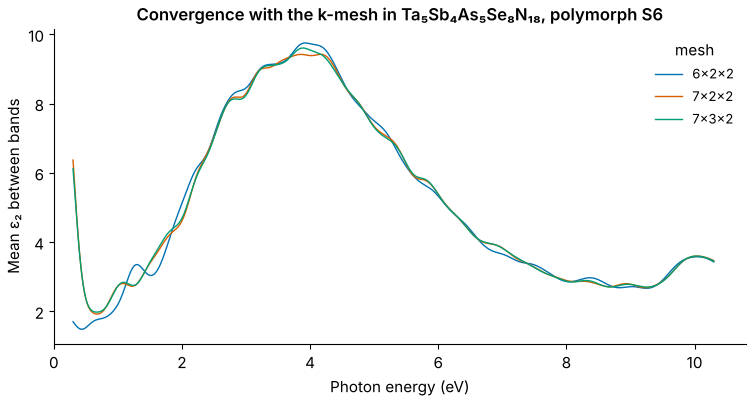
The mean ε₂ of transitions between bands on each k-mesh, as calculated, with no shift and no further smoothing.

#### The spectrum

 These are rows of VASP's imaginary part, every 0.1 eV and then every 0.5, on the 7×3×2 mesh, which has only the transitions between bands.

```
  frequency dependent IMAGINARY DIELECTRIC FUNCTION (independent particle, no local field effects) density-density
     E(ev)      X         Y         Z
    0.100000   14.586010    1.671319    0.308433
    0.200000   20.136836    2.267439    0.482768
    0.300000   16.103110    1.790096    0.477044
    0.400000    9.638532    1.087455    0.385901
    0.500000    6.004209    0.761167    0.337836
    0.600000    4.850036    0.811871    0.381490
    0.700000    4.430083    1.001968    0.515643
    0.800000    4.376885    1.173863    0.729607
    0.900000    4.838252    1.364442    0.985268
    1.000000    5.280855    1.682729    1.223483
    1.100000    5.007344    2.119545    1.393160
    1.200000    4.255686    2.581150    1.456754
    1.300000    3.891044    3.085893    1.413944
    1.400000    4.146079    3.718622    1.355140
    1.500000    4.468265    4.359038    1.440427
    1.600000    4.618692    4.787540    1.781794
    1.700000    4.882851    4.924987    2.309120
    1.800000    5.322278    4.762794    2.806660
    1.900000    5.666831    4.510632    3.179409
    2.000000    5.874809    4.637840    3.551677
    2.100000    6.197132    5.276314    4.058199
    2.200000    6.574172    5.973106    4.708808
    2.300000    6.697415    6.341739    5.470483
    2.400000    6.672820    6.610707    6.301996
    2.500000    6.867619    7.141241    7.024932
    2.600000    7.385558    7.804982    7.458984
    2.700000    8.018886    8.219033    7.657170
    2.800000    8.417384    8.236697    7.736311
    2.900000    8.438672    8.107019    7.826139
    3.000000    8.412950    8.184725    8.119468
    3.100000    8.768978    8.468018    8.523205
    3.200000    9.392291    8.725957    8.678517
    3.300000    9.731598    8.930423    8.571241
    3.400000    9.604515    9.153964    8.549751
    3.500000    9.314027    9.296594    8.771839
    3.600000    9.168461    9.313407    9.107655
    3.700000    9.363715    9.321963    9.389890
    3.800000    9.808646    9.295212    9.526337
    3.900000   10.122205    9.186149    9.502927
    4.000000   10.112603    9.147053    9.374880
    4.100000    9.925244    9.259363    9.242714
    4.200000    9.659636    9.371125    9.117544
    4.300000    9.268146    9.358621    8.919507
    4.400000    8.804453    9.276609    8.631692
    4.500000    8.400110    9.162850    8.283033
    4.600000    8.146033    8.997556    7.935772
    4.700000    8.002070    8.784771    7.656170
    4.800000    7.764567    8.499329    7.439964
    4.900000    7.313480    8.152258    7.315167
    5.000000    6.754541    7.858549    7.328442
    5.100000    6.265946    7.705867    7.395123
    5.200000    5.950045    7.649920    7.380959
    5.300000    5.765350    7.561997    7.239115
    5.400000    5.575408    7.319064    6.957193
    5.500000    5.318649    6.946589    6.555562
    5.600000    5.086779    6.668490    6.190239
    5.700000    4.971231    6.606546    6.013276
    5.800000    4.910596    6.581320    5.935865
    5.900000    4.797849    6.389522    5.755518
    6.000000    4.614183    6.050851    5.467088
    6.100000    4.414345    5.692607    5.228620
    6.200000    4.263405    5.389404    5.080203
    6.300000    4.147608    5.152804    4.897434
    6.400000    4.013593    4.942310    4.604261
    6.500000    3.899035    4.703840    4.277430
    6.600000    3.861298    4.454737    4.031999
    6.700000    3.894378    4.252030    3.895813
    6.800000    3.974719    4.099950    3.818689
    6.900000    4.032208    3.973759    3.742954
    7.000000    3.982821    3.872539    3.621037
    7.100000    3.848977    3.782066    3.466860
    7.200000    3.703815    3.651228    3.381630
    7.300000    3.551160    3.467502    3.401171
    7.400000    3.376431    3.287398    3.439481
    7.500000    3.211295    3.161928    3.412367
    7.600000    3.083166    3.102167    3.300399
    7.700000    2.999612    3.090725    3.144601
    7.800000    2.949691    3.071297    3.003039
    7.900000    2.886631    3.008165    2.910145
    8.000000    2.791593    2.949232    2.873417
    8.100000    2.716159    2.962938    2.868863
    8.200000    2.697980    3.048791    2.863153
    8.300000    2.689248    3.133809    2.848899
    8.400000    2.614457    3.148590    2.832253
    8.500000    2.484914    3.085611    2.811186
    8.600000    2.390282    2.985438    2.799416
    8.700000    2.373783    2.913249    2.827333
    8.800000    2.402488    2.921113    2.884507
    8.900000    2.423507    2.980775    2.918506
    9.000000    2.402818    3.011209    2.916942
    9.100000    2.356259    2.970472    2.909990
    9.200000    2.336670    2.887930    2.905333
    9.300000    2.375192    2.843321    2.899735
    9.400000    2.457788    2.887603    2.922842
    9.500000    2.567765    2.999767    3.023986
    9.600000    2.711121    3.148365    3.225747
    9.700000    2.880188    3.321836    3.494687
    9.800000    3.021480    3.480984    3.767391
    9.900000    3.064603    3.565042    4.012310
   10.000000    2.999917    3.570908    4.211430
   10.100000    2.889993    3.554288    4.312397
   10.200000    2.784225    3.545597    4.274544
   10.300000    2.685535    3.521217    4.131933
   10.500000    2.519955    3.245936    3.759454
   11.000000    1.969307    2.007360    2.390259
   11.500000    1.569821    1.440448    1.585466
   12.000000    1.663702    1.539252    1.800570
   12.500000    2.089524    1.679894    1.707773
   13.000000    1.543435    1.510037    1.393349
   13.500000    1.046014    1.037892    1.066857
   14.000000    0.937505    0.862084    0.898054
   14.500000    0.890984    0.759390    0.828826
   15.000000    0.831082    0.687588    0.762709
   15.500000    0.757769    0.631372    0.677033
   16.000000    0.705300    0.623158    0.618623
   16.500000    0.648268    0.603533    0.596196
   17.000000    0.639662    0.579397    0.549259
   17.500000    0.609380    0.581534    0.509461
   18.000000    0.598204    0.566780    0.484006
   18.500000    0.558089    0.517342    0.452202
   19.000000    0.496373    0.465961    0.427934
   19.500000    0.442147    0.436432    0.414092
   20.000000    0.404160    0.412998    0.399984
   20.500000    0.382890    0.384558    0.377271
   21.000000    0.359789    0.360930    0.361953
   21.500000    0.343805    0.364335    0.344909
   22.000000    0.346320    0.352380    0.338622
   22.500000    0.321131    0.326268    0.311942
```

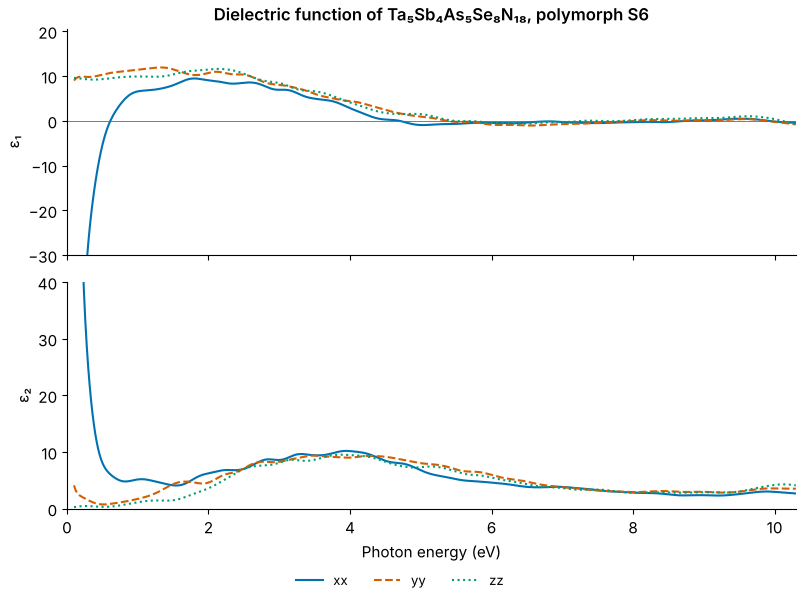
The real (top) and imaginary (bottom) diagonal parts of the dielectric tensor from independent transitions in r²SCAN+rVV10, with the free electrons' term. It is drawn from 0.1 eV, with the scales cut.

The table gives the tensor that results, in the axes above, each value as a mean over 0.02 eV. The complex index is n + ik = √ε, the absorption coefficient is α = 4πk/λ, and the reflectance face on is |(√ε − 1)/(√ε + 1)|². In the table n, k and α are those of the mean of the tensor's diagonal, and R is the mean over its three principal polarisations.

| Energy (eV) | ε₁ xx | ε₁ yy | ε₁ zz | ε₂ xx | ε₂ yy | ε₂ zz | n | k | α (1/µm) | R (%) |
| --- | --- | --- | --- | --- | --- | --- | --- | --- | --- | --- |
| 0.2 | -57.89 | 9.87 | 9.42 | 53.59 | 2.18 | 0.45 | 2.221 | 4.219 | 8.55 | 46.1 |
| 0.3 | -27.52 | 9.80 | 9.25 | 25.03 | 1.52 | 0.47 | 1.819 | 2.476 | 7.53 | 44.0 |
| 0.4 | -13.90 | 9.95 | 9.21 | 13.24 | 0.98 | 0.39 | 1.861 | 1.308 | 5.30 | 41.6 |
| 0.5 | -5.46 | 10.32 | 9.31 | 8.14 | 0.76 | 0.33 | 2.276 | 0.676 | 3.42 | 36.8 |
| 0.6 | -0.47 | 10.66 | 9.48 | 6.22 | 0.83 | 0.36 | 2.604 | 0.475 | 2.89 | 30.1 |
| 0.7 | 2.48 | 10.88 | 9.66 | 5.27 | 1.02 | 0.49 | 2.800 | 0.404 | 2.87 | 26.8 |
| 0.8 | 4.56 | 11.06 | 9.80 | 4.83 | 1.22 | 0.69 | 2.936 | 0.383 | 3.10 | 26.4 |
| 0.9 | 5.95 | 11.24 | 9.88 | 4.92 | 1.46 | 0.92 | 3.031 | 0.401 | 3.66 | 27.1 |
| 1.0 | 6.58 | 11.41 | 9.91 | 5.17 | 1.73 | 1.14 | 3.080 | 0.435 | 4.41 | 27.7 |
| 1.1 | 6.76 | 11.59 | 9.89 | 5.18 | 2.05 | 1.33 | 3.103 | 0.460 | 5.13 | 28.0 |
| 1.2 | 6.89 | 11.78 | 9.85 | 4.95 | 2.47 | 1.44 | 3.119 | 0.474 | 5.76 | 28.0 |
| 1.3 | 7.12 | 11.91 | 9.86 | 4.64 | 3.03 | 1.45 | 3.141 | 0.484 | 6.38 | 28.1 |
| 1.4 | 7.46 | 11.85 | 10.03 | 4.35 | 3.71 | 1.43 | 3.167 | 0.500 | 7.09 | 28.3 |
| 1.5 | 7.95 | 11.50 | 10.36 | 4.13 | 4.34 | 1.49 | 3.194 | 0.520 | 7.91 | 28.6 |
| 1.6 | 8.62 | 10.98 | 10.75 | 4.15 | 4.71 | 1.76 | 3.227 | 0.549 | 8.90 | 29.1 |
| 1.7 | 9.23 | 10.49 | 11.04 | 4.60 | 4.78 | 2.20 | 3.257 | 0.593 | 10.22 | 29.7 |
| 1.8 | 9.46 | 10.23 | 11.20 | 5.32 | 4.63 | 2.69 | 3.272 | 0.643 | 11.74 | 30.1 |
| 1.9 | 9.30 | 10.33 | 11.31 | 5.92 | 4.46 | 3.13 | 3.284 | 0.685 | 13.20 | 30.4 |
| 2.0 | 9.05 | 10.71 | 11.46 | 6.25 | 4.61 | 3.61 | 3.308 | 0.729 | 14.78 | 30.9 |
| 2.1 | 8.87 | 10.96 | 11.58 | 6.53 | 5.21 | 4.22 | 3.333 | 0.798 | 16.98 | 31.5 |
| 2.2 | 8.61 | 10.78 | 11.56 | 6.78 | 5.88 | 4.93 | 3.331 | 0.880 | 19.63 | 32.0 |
| 2.3 | 8.34 | 10.47 | 11.40 | 6.83 | 6.25 | 5.65 | 3.310 | 0.943 | 21.99 | 32.1 |
| 2.4 | 8.34 | 10.38 | 11.07 | 6.81 | 6.54 | 6.38 | 3.304 | 0.995 | 24.21 | 32.3 |
| 2.5 | 8.51 | 10.31 | 10.53 | 7.04 | 7.11 | 7.02 | 3.305 | 1.068 | 27.05 | 32.8 |
| 2.6 | 8.57 | 9.89 | 9.89 | 7.56 | 7.79 | 7.40 | 3.284 | 1.155 | 30.43 | 33.3 |
| 2.7 | 8.32 | 9.21 | 9.33 | 8.21 | 8.20 | 7.57 | 3.237 | 1.235 | 33.79 | 33.5 |
| 2.8 | 7.72 | 8.57 | 8.93 | 8.66 | 8.28 | 7.66 | 3.174 | 1.292 | 36.65 | 33.5 |
| 2.9 | 7.12 | 8.20 | 8.69 | 8.69 | 8.22 | 7.78 | 3.121 | 1.318 | 38.75 | 33.4 |
| 3.0 | 6.94 | 8.03 | 8.46 | 8.60 | 8.28 | 8.12 | 3.101 | 1.344 | 40.86 | 33.4 |
| 3.1 | 6.92 | 7.82 | 7.98 | 8.89 | 8.53 | 8.52 | 3.087 | 1.400 | 43.99 | 33.9 |
| 3.2 | 6.54 | 7.49 | 7.33 | 9.41 | 8.80 | 8.64 | 3.046 | 1.469 | 47.65 | 34.3 |
| 3.3 | 5.84 | 7.11 | 6.89 | 9.66 | 9.05 | 8.51 | 2.986 | 1.519 | 50.81 | 34.4 |
| 3.4 | 5.27 | 6.63 | 6.72 | 9.56 | 9.29 | 8.46 | 2.934 | 1.551 | 53.45 | 34.4 |
| 3.5 | 4.95 | 6.04 | 6.60 | 9.43 | 9.38 | 8.65 | 2.893 | 1.582 | 56.14 | 34.6 |
| 3.6 | 4.75 | 5.54 | 6.32 | 9.45 | 9.28 | 8.99 | 2.856 | 1.617 | 59.01 | 34.7 |
| 3.7 | 4.55 | 5.20 | 5.86 | 9.63 | 9.19 | 9.31 | 2.822 | 1.661 | 62.28 | 35.0 |
| 3.8 | 4.17 | 4.87 | 5.27 | 9.95 | 9.14 | 9.50 | 2.778 | 1.716 | 66.07 | 35.5 |
| 3.9 | 3.54 | 4.58 | 4.66 | 10.18 | 9.05 | 9.54 | 2.716 | 1.766 | 69.80 | 35.8 |
| 4.0 | 2.83 | 4.40 | 4.11 | 10.18 | 9.02 | 9.47 | 2.651 | 1.802 | 73.06 | 36.1 |
| 4.1 | 2.20 | 4.19 | 3.61 | 10.05 | 9.14 | 9.40 | 2.591 | 1.839 | 76.40 | 36.4 |
| 4.2 | 1.56 | 3.81 | 3.08 | 9.85 | 9.28 | 9.29 | 2.520 | 1.880 | 80.01 | 36.9 |
| 4.3 | 0.95 | 3.35 | 2.54 | 9.48 | 9.32 | 9.06 | 2.433 | 1.908 | 83.17 | 37.1 |
| 4.4 | 0.51 | 2.91 | 2.07 | 8.97 | 9.27 | 8.71 | 2.345 | 1.916 | 85.42 | 37.1 |
| 4.5 | 0.30 | 2.45 | 1.76 | 8.48 | 9.17 | 8.28 | 2.267 | 1.906 | 86.95 | 36.8 |
| 4.6 | 0.21 | 2.03 | 1.61 | 8.17 | 8.98 | 7.88 | 2.205 | 1.892 | 88.23 | 36.5 |
| 4.7 | 0.00 | 1.68 | 1.55 | 8.04 | 8.75 | 7.58 | 2.153 | 1.887 | 89.87 | 36.4 |
| 4.8 | -0.40 | 1.38 | 1.54 | 7.81 | 8.51 | 7.37 | 2.096 | 1.885 | 91.68 | 36.4 |
| 4.9 | -0.77 | 1.14 | 1.56 | 7.35 | 8.26 | 7.27 | 2.037 | 1.873 | 93.00 | 36.3 |
| 5.0 | -0.93 | 0.96 | 1.51 | 6.79 | 8.04 | 7.33 | 1.990 | 1.856 | 94.06 | 36.2 |
| 5.1 | -0.90 | 0.79 | 1.28 | 6.30 | 7.91 | 7.44 | 1.951 | 1.849 | 95.55 | 36.1 |
| 5.2 | -0.80 | 0.54 | 0.89 | 5.95 | 7.80 | 7.43 | 1.907 | 1.851 | 97.55 | 36.2 |
| 5.3 | -0.74 | 0.22 | 0.49 | 5.72 | 7.62 | 7.24 | 1.851 | 1.854 | 99.57 | 36.2 |
| 5.4 | -0.73 | -0.07 | 0.16 | 5.49 | 7.32 | 6.94 | 1.784 | 1.843 | 100.90 | 36.2 |
| 5.5 | -0.68 | -0.22 | -0.04 | 5.22 | 6.93 | 6.56 | 1.722 | 1.811 | 100.97 | 35.7 |
| 5.6 | -0.57 | -0.21 | -0.09 | 5.01 | 6.65 | 6.21 | 1.684 | 1.768 | 100.37 | 34.9 |
| 5.7 | -0.47 | -0.21 | -0.07 | 4.90 | 6.55 | 6.00 | 1.669 | 1.743 | 100.68 | 34.3 |
| 5.8 | -0.44 | -0.39 | -0.13 | 4.82 | 6.50 | 5.91 | 1.648 | 1.743 | 102.44 | 34.4 |
| 5.9 | -0.44 | -0.67 | -0.32 | 4.72 | 6.31 | 5.77 | 1.604 | 1.746 | 104.39 | 34.6 |
| 6.0 | -0.46 | -0.86 | -0.48 | 4.61 | 5.97 | 5.50 | 1.549 | 1.731 | 105.29 | 34.6 |
| 6.1 | -0.48 | -0.92 | -0.53 | 4.49 | 5.63 | 5.21 | 1.502 | 1.702 | 105.26 | 34.3 |
| 6.2 | -0.50 | -0.91 | -0.53 | 4.36 | 5.37 | 4.99 | 1.467 | 1.673 | 105.14 | 33.9 |
| 6.3 | -0.52 | -0.91 | -0.57 | 4.20 | 5.18 | 4.81 | 1.433 | 1.649 | 105.31 | 33.6 |
| 6.4 | -0.48 | -0.96 | -0.62 | 4.01 | 5.01 | 4.58 | 1.396 | 1.624 | 105.32 | 33.2 |
| 6.5 | -0.37 | -1.03 | -0.62 | 3.86 | 4.77 | 4.32 | 1.359 | 1.588 | 104.64 | 32.7 |
| 6.6 | -0.25 | -1.04 | -0.54 | 3.79 | 4.49 | 4.08 | 1.333 | 1.545 | 103.37 | 31.8 |
| 6.7 | -0.16 | -0.96 | -0.42 | 3.78 | 4.25 | 3.91 | 1.323 | 1.505 | 102.18 | 30.9 |
| 6.8 | -0.11 | -0.87 | -0.32 | 3.82 | 4.07 | 3.82 | 1.321 | 1.477 | 101.78 | 30.2 |
| 6.9 | -0.16 | -0.79 | -0.27 | 3.87 | 3.93 | 3.75 | 1.316 | 1.462 | 102.27 | 29.9 |
| 7.0 | -0.27 | -0.72 | -0.27 | 3.85 | 3.82 | 3.65 | 1.299 | 1.451 | 102.97 | 29.7 |
| 7.1 | -0.36 | -0.68 | -0.23 | 3.76 | 3.72 | 3.49 | 1.276 | 1.433 | 103.09 | 29.4 |
| 7.2 | -0.41 | -0.67 | -0.11 | 3.65 | 3.60 | 3.38 | 1.258 | 1.406 | 102.62 | 28.9 |
| 7.3 | -0.45 | -0.62 | 0.02 | 3.54 | 3.45 | 3.36 | 1.248 | 1.382 | 102.22 | 28.4 |
| 7.4 | -0.49 | -0.54 | 0.05 | 3.42 | 3.31 | 3.39 | 1.238 | 1.363 | 102.23 | 28.0 |
| 7.5 | -0.50 | -0.44 | 0.00 | 3.28 | 3.21 | 3.39 | 1.224 | 1.345 | 102.28 | 27.6 |
| 7.6 | -0.46 | -0.34 | -0.06 | 3.14 | 3.14 | 3.31 | 1.208 | 1.323 | 101.88 | 27.1 |
| 7.7 | -0.40 | -0.26 | -0.09 | 3.04 | 3.09 | 3.17 | 1.196 | 1.296 | 101.14 | 26.5 |
| 7.8 | -0.35 | -0.20 | -0.04 | 2.98 | 3.05 | 3.01 | 1.188 | 1.269 | 100.31 | 25.7 |
| 7.9 | -0.33 | -0.13 | 0.06 | 2.93 | 2.99 | 2.89 | 1.184 | 1.240 | 99.25 | 24.9 |
| 8.0 | -0.30 | -0.03 | 0.19 | 2.85 | 2.94 | 2.83 | 1.189 | 1.209 | 98.03 | 24.0 |
| 8.1 | -0.26 | 0.08 | 0.30 | 2.80 | 2.95 | 2.83 | 1.204 | 1.187 | 97.44 | 23.3 |
| 8.2 | -0.23 | 0.15 | 0.37 | 2.77 | 3.02 | 2.85 | 1.221 | 1.180 | 98.08 | 22.9 |
| 8.3 | -0.25 | 0.15 | 0.41 | 2.75 | 3.09 | 2.88 | 1.227 | 1.184 | 99.61 | 23.0 |
| 8.4 | -0.28 | 0.10 | 0.42 | 2.66 | 3.12 | 2.89 | 1.218 | 1.186 | 100.96 | 23.2 |
| 8.5 | -0.27 | 0.05 | 0.43 | 2.52 | 3.10 | 2.87 | 1.204 | 1.175 | 101.24 | 23.1 |
| 8.6 | -0.17 | 0.02 | 0.45 | 2.40 | 3.03 | 2.84 | 1.196 | 1.152 | 100.44 | 22.5 |
| 8.7 | -0.04 | 0.06 | 0.51 | 2.35 | 2.97 | 2.82 | 1.204 | 1.128 | 99.49 | 21.7 |
| 8.8 | 0.05 | 0.11 | 0.57 | 2.37 | 2.96 | 2.85 | 1.221 | 1.117 | 99.59 | 21.1 |
| 8.9 | 0.10 | 0.11 | 0.59 | 2.39 | 2.99 | 2.88 | 1.232 | 1.118 | 100.85 | 21.1 |
| 9.0 | 0.12 | 0.08 | 0.60 | 2.39 | 2.99 | 2.90 | 1.232 | 1.120 | 102.14 | 21.1 |
| 9.1 | 0.16 | 0.06 | 0.61 | 2.35 | 2.93 | 2.90 | 1.228 | 1.111 | 102.44 | 20.9 |
| 9.2 | 0.25 | 0.11 | 0.64 | 2.32 | 2.86 | 2.89 | 1.233 | 1.091 | 101.74 | 20.3 |
| 9.3 | 0.36 | 0.20 | 0.71 | 2.36 | 2.84 | 2.88 | 1.255 | 1.073 | 101.13 | 19.6 |
| 9.4 | 0.44 | 0.31 | 0.83 | 2.46 | 2.90 | 2.91 | 1.291 | 1.068 | 101.74 | 19.3 |
| 9.5 | 0.48 | 0.38 | 0.96 | 2.58 | 3.01 | 3.04 | 1.331 | 1.081 | 104.07 | 19.5 |
| 9.6 | 0.47 | 0.39 | 1.04 | 2.73 | 3.17 | 3.27 | 1.370 | 1.115 | 108.50 | 20.3 |
| 9.7 | 0.39 | 0.33 | 1.00 | 2.88 | 3.35 | 3.54 | 1.393 | 1.169 | 114.93 | 21.6 |
| 9.8 | 0.23 | 0.17 | 0.87 | 3.00 | 3.51 | 3.79 | 1.394 | 1.232 | 122.32 | 23.3 |
| 9.9 | 0.03 | -0.04 | 0.68 | 3.03 | 3.58 | 4.01 | 1.373 | 1.290 | 129.44 | 25.0 |
| 10.0 | -0.16 | -0.23 | 0.39 | 2.98 | 3.58 | 4.20 | 1.339 | 1.339 | 135.72 | 26.5 |
| 10.1 | -0.28 | -0.40 | 0.03 | 2.88 | 3.57 | 4.30 | 1.298 | 1.380 | 141.24 | 27.9 |
| 10.2 | -0.37 | -0.58 | -0.35 | 2.78 | 3.56 | 4.27 | 1.250 | 1.413 | 146.08 | 29.2 |
| 10.5 | -0.55 | -1.29 | -1.19 | 2.51 | 3.23 | 3.75 | 1.075 | 1.471 | 156.60 | 33.3 |
| 11.0 | -0.62 | -1.36 | -1.51 | 1.95 | 2.01 | 2.39 | 0.791 | 1.338 | 149.15 | 36.5 |
| 11.5 | -0.36 | -0.77 | -0.86 | 1.59 | 1.44 | 1.60 | 0.714 | 1.082 | 126.14 | 30.7 |
| 12.0 | 0.07 | -0.27 | -0.50 | 1.69 | 1.54 | 1.80 | 0.855 | 0.981 | 119.36 | 22.5 |
| 12.5 | -0.21 | -0.56 | -0.73 | 2.12 | 1.68 | 1.71 | 0.839 | 1.097 | 138.93 | 27.4 |
| 13.0 | -0.86 | -0.67 | -0.74 | 1.55 | 1.50 | 1.39 | 0.673 | 1.100 | 144.95 | 32.8 |
| 13.5 | -0.53 | -0.67 | -0.65 | 1.05 | 1.04 | 1.06 | 0.547 | 0.958 | 131.05 | 33.9 |
| 14.0 | -0.32 | -0.46 | -0.42 | 0.93 | 0.86 | 0.90 | 0.538 | 0.831 | 117.87 | 29.6 |
| 14.5 | -0.20 | -0.27 | -0.31 | 0.86 | 0.77 | 0.83 | 0.549 | 0.748 | 109.99 | 25.9 |
| 15.0 | -0.11 | -0.19 | -0.23 | 0.81 | 0.70 | 0.76 | 0.546 | 0.692 | 105.14 | 24.0 |
| 15.5 | -0.05 | -0.07 | -0.14 | 0.75 | 0.63 | 0.67 | 0.547 | 0.625 | 98.12 | 21.5 |
| 16.0 | 0.02 | 0.03 | -0.05 | 0.70 | 0.62 | 0.62 | 0.570 | 0.568 | 92.16 | 18.3 |
| 16.5 | 0.09 | 0.07 | 0.03 | 0.65 | 0.60 | 0.59 | 0.585 | 0.528 | 88.22 | 16.2 |
| 17.0 | 0.11 | 0.15 | 0.06 | 0.65 | 0.58 | 0.55 | 0.595 | 0.498 | 85.80 | 14.9 |
| 17.5 | 0.17 | 0.17 | 0.12 | 0.61 | 0.58 | 0.51 | 0.610 | 0.466 | 82.63 | 13.2 |
| 18.0 | 0.18 | 0.18 | 0.16 | 0.61 | 0.57 | 0.48 | 0.613 | 0.451 | 82.27 | 12.6 |
| 18.5 | 0.18 | 0.19 | 0.22 | 0.56 | 0.51 | 0.45 | 0.608 | 0.417 | 78.28 | 11.9 |
| 19.0 | 0.19 | 0.22 | 0.26 | 0.50 | 0.47 | 0.43 | 0.610 | 0.383 | 73.72 | 10.9 |
| 19.5 | 0.22 | 0.26 | 0.29 | 0.44 | 0.44 | 0.41 | 0.616 | 0.348 | 68.85 | 9.9 |
| 20.0 | 0.27 | 0.29 | 0.32 | 0.41 | 0.42 | 0.40 | 0.629 | 0.323 | 65.52 | 8.8 |
| 20.5 | 0.31 | 0.31 | 0.34 | 0.38 | 0.39 | 0.38 | 0.640 | 0.299 | 62.03 | 7.9 |
| 21.0 | 0.34 | 0.35 | 0.38 | 0.36 | 0.36 | 0.36 | 0.656 | 0.274 | 58.33 | 6.9 |
| 21.5 | 0.37 | 0.38 | 0.40 | 0.34 | 0.36 | 0.35 | 0.671 | 0.262 | 57.16 | 6.2 |
| 22.0 | 0.38 | 0.39 | 0.41 | 0.34 | 0.35 | 0.34 | 0.677 | 0.254 | 56.68 | 5.9 |
| 22.5 | 0.40 | 0.40 | 0.43 | 0.32 | 0.33 | 0.31 | 0.680 | 0.236 | 53.88 | 5.5 |

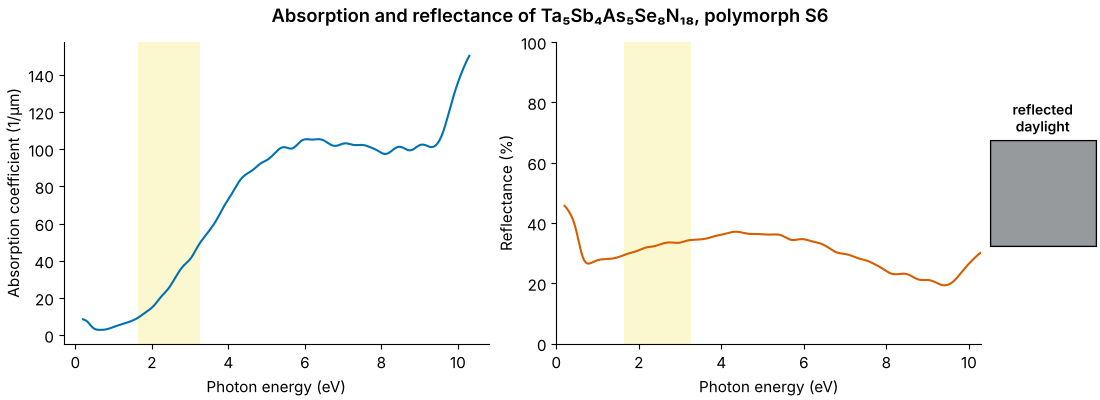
The absorption coefficient of the mean permittivity (left), and the reflectance face on as a mean over polarisations, smoothed by 0.05 eV (middle). Yellow marks the visible range. The square is the colour of reflected daylight.

Reflected daylight has the CIELAB coordinates L* 63, a* -1, b* -2, which is grey.

These are the most prominent peaks of the mean ε₂ between bands below 10 eV, after smoothing by 0.1 eV.

| Energy (eV) | ε₂ |
| --- | --- |
| 3.94 | 9.55 |

#### Energy loss and films

A fast electron loses energy in proportion to −Im(1/ε), which peaks at a plasmon, where ε₁ passes through zero. A peak at which ε₁ stays far from zero comes from transitions between bands, and the main plasmon can lie above the range shown. Local fields, which are left out, move such peaks.

A free-standing film of thickness d passes the share |(1 − r²) e^(iδ) / (1 − r² e^(2iδ))|² of the light, with r = (√ε − 1)/(√ε + 1) and δ = 2π √ε d/λ. The table gives it in %, for the mean permittivity.

| Wavelength (nm) | 5 nm | 20 nm | 50 nm |
| --- | --- | --- | --- |
| 193 | 52.7 | 11.8 | 0.5 |
| 248 | 46.3 | 10.6 | 0.7 |
| 355 | 49.8 | 15.0 | 3.5 |
| 405 | 54.8 | 18.1 | 6.5 |
| 486 | 62.5 | 23.0 | 11.7 |
| 589 | 73.2 | 31.8 | 17.4 |
| 656 | 78.5 | 38.0 | 19.9 |
| 1064 | 90.6 | 62.5 | 33.2 |
| 1550 | 95.1 | 78.3 | 50.8 |
| 2500 | 96.1 | 85.4 | 67.9 |

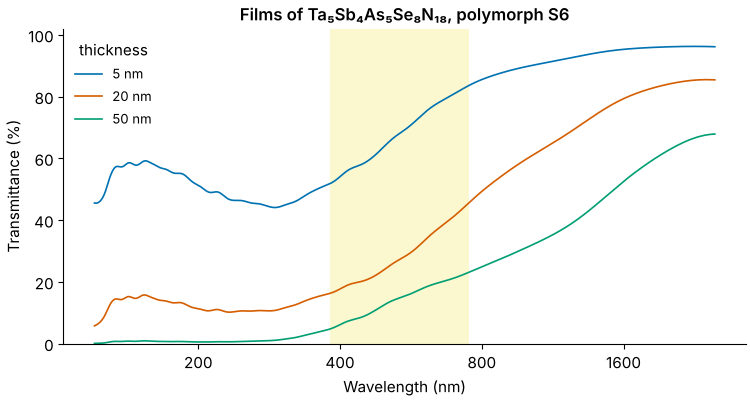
The transmittance of free-standing films of fine grains. Yellow marks the visible range.

#### Error bars

Each value was found again on each mesh alone. Its error bar is their standard deviation. The meshes are close to each other, and all have the same count along a₃, so that covers only part of the sampling's error, and not the smearing, the functional or the assumed damping.

|  | Value | 6×2×2 | 7×2×2 | 7×3×2 | ± |
| --- | --- | --- | --- | --- | --- |
| Plasma edge along x, where ε₁ first rises through zero (eV) | 0.61 | 0.32 | 0.72 | 0.71 | 0.23 |
| Plasma energy of the free electrons, as a root mean square (eV) | 1.13 | 0.71 | 1.29 | 1.30 | 0.34 |
| Greatest principal plasma energy (eV) | 1.95 | 1.21 | 2.22 | 2.23 | 0.59 |
| Reflectance at 193 nm (%) | 33.1 | 33.2 | 33.1 | 33.1 | 0.1 |
| Reflectance at 450 nm (%) | 33.6 | 33.8 | 33.5 | 33.4 | 0.2 |
| Reflectance at 589 nm (%) | 31.6 | 32.2 | 31.3 | 31.2 | 0.5 |
| Reflectance at 1550 nm (%) | 26.4 | 27.8 | 27.0 | 27.1 | 0.4 |

#### Limits

The filling is smeared by 0.2 eV, which lowers the plasma energy of a band not much wider than that. The error bars don't cover it.

Along an axis with only two k-points symmetry can cancel the velocity, so VASP's plasma energy along it is probably too low, and a value near zero isn't a result.

The plasma energy isn't converged with the k-mesh, and so neither is the infrared.

n, k, α, the loss function and the films use the plain mean of ε, which is rough wherever ε₁ has unlike signs along the axes.



Further known sources of error: the limited number of empty bands.

